# Simulated properties of Rb3Li2Tl2Ag2Sb9O27, polymorph S6

The nominal charges in Rb3Li2Tl2Ag2Sb9O27 are Rb +1, Li +1, Tl +1, Ag +1, Sb +5 and O -2. A structure search gave the polymorphs and their orderings their names. “The learned potential” is the interatomic potential of that search. Our DFT code, like VASP, is a plane-wave DFT code. These logs supplement a report on the compound, whose other calculations supply the inputs that aren't derived here.

S6, an ordered state, as relaxed in r²SCAN+rVV10 with no U, in fractional coordinates:
P1; a 8.478, b 9.068, c 9.547, α 86.8, β 81.1, γ 64.8
Rb 0.487 0.303 0.011
Rb 0.228 0.147 0.306
Rb 0.491 0.708 0.029
Li 0.015 0.980 0.258
Li 0.623 0.451 0.631
Tl 0.153 0.566 0.316
Tl 0.775 0.775 0.701
Ag 0.895 0.055 0.666
Ag 0.924 0.391 0.663
Sb 0.986 0.179 0.996
Sb 0.697 0.271 0.363
Sb 0.311 0.406 0.669
Sb 0.986 0.510 0.000
Sb 0.699 0.604 0.359
Sb 0.309 0.743 0.664
Sb 0.985 0.843 0.996
Sb 0.697 0.936 0.360
Sb 0.320 0.070 0.669
O 0.838 0.044 0.436
O 0.224 0.952 0.557
O 0.895 0.199 0.204
O 0.403 0.198 0.775
O 0.830 0.076 0.955
O 0.545 0.322 0.546
O 0.145 0.278 0.035
O 0.572 0.159 0.283
O 0.077 0.490 0.792
O 0.823 0.384 0.454
O 0.228 0.280 0.557
O 0.899 0.528 0.205
O 0.412 0.529 0.770
O 0.825 0.411 0.957
O 0.544 0.654 0.545
O 0.148 0.612 0.032
O 0.576 0.490 0.281
O 0.079 0.823 0.792
O 0.832 0.713 0.436
O 0.221 0.615 0.562
O 0.900 0.866 0.205
O 0.403 0.862 0.774
O 0.823 0.742 0.972
O 0.545 0.987 0.541
O 0.138 0.949 0.050
O 0.571 0.826 0.280
O 0.081 0.151 0.790
Rb has 6 O at 2.74–3.11 Å; Li has 4 O at 1.83–2.11 Å; Tl has 5 or 6 O at 2.55–3.05 Å; Ag has 4 or 5 O at 2.31–2.73 Å (uncounted ones from 2.79); Sb has 6 O at 1.94–2.07 Å.
By those neighbours, the Rb polyhedra share corners and edges with one another and form isolated groups; no two Li share an anion; the Tl polyhedra share corners with one another and form isolated groups; the Ag polyhedra share corners with one another and form isolated groups; the Sb polyhedra share corners and edges with one another and form sheets. All the bonds between cations and anions together form a three-dimensional network.

A calculation below may use another cell or other axes, or relax the structure again.

## Charges and bonding of Rb3Li2Tl2Ag2Sb9O27 in polymorph S6

It is one ordered structure, in space group P1.

Bader's analysis divides space at the surfaces across which the electron density has no gradient, so that each nucleus has a basin. The basins were found in the density of all electrons, rebuilt from the projector-augmented waves, with the weights of Yu and Trinkle in critic2. The smooth valence density was then added up in them, since a grid can't resolve the cusps at the nuclei.

The cell has 45 atoms, and these vectors in Å, which fix the axes x, y and z and all fractional coordinates: a₁ = (8.4776, 0.0000, 0.0000); a₂ = (3.8595, 8.2058, 0.0000); a₃ = (1.4833, -0.1032, 9.4302). The density is that of r²SCAN+rVV10 in VASP at 600 eV, on a 3×2×2 mesh of k-points, and is tabulated on a grid of 144×160×160 points.

```
       N       E                     dE             d eps       ncg     rms          rms(c)
DAV:   1    -0.673620002030E+03   -0.67362E+03   -0.19011E+02  6648   0.191E+02    0.108E+02
DAV:   2    -0.687554703471E+03   -0.13935E+02   -0.38146E+02  6960   0.145E+02    0.741E+01
DAV:   3    -0.657669518528E+03    0.29885E+02   -0.10298E+02  7216   0.726E+01    0.584E+01
DAV:   4    -0.651059275312E+03    0.66102E+01   -0.60804E+01  7176   0.687E+01    0.179E+01
DAV:   5    -0.650811563542E+03    0.24771E+00   -0.11641E+01  7440   0.281E+01    0.709E+00
DAV:   6    -0.649934754341E+03    0.87681E+00   -0.56202E+00  7200   0.186E+01    0.419E+00
DAV:   7    -0.649985850709E+03   -0.51096E-01   -0.11124E+00  7488   0.105E+01    0.734E-01
DAV:   8    -0.649999876754E+03   -0.14026E-01   -0.22206E-01  7536   0.502E+00    0.234E+00
DAV:   9    -0.650004080431E+03   -0.42037E-02   -0.74315E-02  6992   0.312E+00    0.643E-01
DAV:  10    -0.650001688207E+03    0.23922E-02   -0.26959E-02  7280   0.218E+00    0.108E+00
DAV:  11    -0.650002503643E+03   -0.81544E-03   -0.19337E-02  7600   0.962E-01    0.348E-01
DAV:  12    -0.650003112641E+03   -0.60900E-03   -0.65981E-03  7664   0.663E-01    0.525E-01
DAV:  13    -0.650003402717E+03   -0.29008E-03   -0.26923E-03  7664   0.400E-01    0.433E-01
DAV:  14    -0.650003385479E+03    0.17238E-04   -0.12981E-03  7664   0.367E-01    0.248E-01
DAV:  15    -0.650003237550E+03    0.14793E-03   -0.16076E-03  7448   0.560E-01    0.657E-01
DAV:  16    -0.650003311740E+03   -0.74190E-04   -0.12266E-03  7680   0.269E-01    0.273E-01
DAV:  17    -0.650003352600E+03   -0.40859E-04   -0.48370E-04  7488   0.160E-01    0.366E-01
DAV:  18    -0.650003402599E+03   -0.49999E-04   -0.28030E-04  6960   0.126E-01    0.460E-01
DAV:  19    -0.650003375342E+03    0.27257E-04   -0.23020E-04  5688   0.148E-01    0.299E-01
DAV:  20    -0.650003366672E+03    0.86700E-05   -0.22026E-04  5456   0.162E-01    0.721E-02
DAV:  21    -0.650003381901E+03   -0.15229E-04   -0.15527E-04  5488   0.824E-02    0.113E-01
DAV:  22    -0.650003383950E+03   -0.20486E-05   -0.34631E-05  3224   0.668E-02
   1 F= -.65000338E+03 E0= -.65000338E+03  d E =-.802680E-94
```

This is critic2's table, with the atoms in order of atomic number. Volumes are in bohr³, each of 0.14818 Å³. The last column has the valence electrons in each basin, and the columns cp, ncp and mult, which label the sites, aren't used. Nor are Pop and Lap, the sums of the whole density and its Laplacian, which the cusps spoil.

```
* Integrated atomic properties
# Integrable properties 1 to 4
# Id   cp   ncp   Name  Z   mult     Volume            Pop             Lap          electrons
  1    1    1      Li   3   --   2.37444082E+01  2.10979157E+00 -1.30490756E-02  2.10926341E+00
  2    2    2      Li   3   --   1.99436987E+01  2.12422754E+00 -8.54462778E-01  2.12360478E+00
  3    3    3      O    8   --   9.72700627E+01  9.28379219E+00 -3.93262108E-02  7.27649438E+00
  4    4    4      O    8   --   1.07220267E+02  9.26441809E+00  9.61007497E-01  7.25336985E+00
  5    5    5      O    8   --   8.88691044E+01  9.31981747E+00  8.10618944E-01  7.33377290E+00
  6    6    6      O    8   --   1.11665023E+02  9.26881768E+00  5.78737401E-02  7.23972943E+00
  7    7    7      O    8   --   1.04195249E+02  9.24025244E+00  1.65855929E-01  7.24751597E+00
  8    8    8      O    8   --   9.21014686E+01  9.30659801E+00  1.00683977E+00  7.32922141E+00
  9    9    9      O    8   --   1.03411828E+02  9.23829628E+00 -1.19838486E+00  7.25761495E+00
  10   10   10     O    8   --   1.06866805E+02  9.25144794E+00  1.37078636E+00  7.26758764E+00
  11   11   11     O    8   --   8.26470734E+01  9.25130683E+00  7.51425095E-01  7.25404811E+00
  12   12   12     O    8   --   9.09805735E+01  9.25090604E+00  7.25488752E-01  7.27188491E+00
  13   13   13     O    8   --   9.02915523E+01  9.27123105E+00 -4.37699549E-01  7.26400371E+00
  14   14   14     O    8   --   8.88927411E+01  9.27335138E+00 -8.83406432E-01  7.27858307E+00
  15   15   15     O    8   --   1.05201407E+02  9.30921344E+00 -1.39603997E-02  7.31054474E+00
  16   16   16     O    8   --   1.05359028E+02  9.26602466E+00 -1.25379945E+00  7.25960616E+00
  17   17   17     O    8   --   9.03822550E+01  9.33813741E+00 -8.42941717E-01  7.33056885E+00
  18   18   18     O    8   --   9.55309425E+01  9.29046351E+00 -1.16501256E+00  7.26499419E+00
  19   19   19     O    8   --   1.09552458E+02  9.27521832E+00 -1.02424292E+00  7.25268342E+00
  20   20   20     O    8   --   8.34647791E+01  9.24911068E+00 -3.22126350E+00  7.25612171E+00
  21   21   21     O    8   --   8.46464969E+01  9.25461960E+00 -7.80693637E-01  7.24892437E+00
  22   22   22     O    8   --   1.02327271E+02  9.25264711E+00  8.98813012E-02  7.24348745E+00
  23   23   23     O    8   --   8.92562916E+01  9.31309051E+00  2.04096100E-01  7.32799189E+00
  24   24   24     O    8   --   1.00127349E+02  9.33886341E+00 -1.08170280E+00  7.25276065E+00
  25   25   25     O    8   --   1.03701251E+02  9.23079590E+00  1.12991160E+00  7.25408506E+00
  26   26   26     O    8   --   8.75064837E+01  9.26898940E+00  9.47453649E-01  7.28530733E+00
  27   27   27     O    8   --   1.11159820E+02  9.32493824E+00 -1.81221670E+00  7.30666073E+00
  28   28   28     O    8   --   1.20163463E+02  9.29790710E+00 -3.50332726E-01  7.26393627E+00
  29   29   29     O    8   --   7.99537647E+01  9.24721694E+00  7.55204617E-01  7.25190190E+00
  30   30   30     Rb   37  --   1.77679111E+02  3.49044970E+01  8.41635421E-01  8.11593342E+00
  31   31   31     Rb   37  --   1.73654007E+02  3.52346154E+01 -2.41198181E+00  8.13169257E+00
  32   32   32     Rb   37  --   1.79996671E+02  3.51255942E+01  2.95743014E+00  8.11342717E+00
  33   33   33     Ag   47  --   1.41340907E+02  4.47574639E+01 -2.17585130E+00  1.83364237E+01
  34   34   34     Ag   47  --   1.35657782E+02  4.64424986E+01 -2.62804427E+00  1.83958964E+01
  35   35   35     Sb   51  --   6.32383110E+01  4.69115065E+01  5.61256888E-01  1.19940116E+01
  36   36   36     Sb   51  --   6.26536747E+01  4.64676336E+01 -1.71942224E-01  1.19829656E+01
  37   37   37     Sb   51  --   6.24959068E+01  5.01746305E+01 -7.88865022E-02  1.19911513E+01
  38   38   38     Sb   51  --   6.22504225E+01  4.68677839E+01  9.41109345E-01  1.19910668E+01
  39   39   39     Sb   51  --   6.26032104E+01  4.62530607E+01 -1.69171357E-01  1.19830792E+01
  40   40   40     Sb   51  --   6.31871699E+01  4.63648124E+01  1.56990902E+00  1.19846509E+01
  41   41   41     Sb   51  --   6.31001839E+01  4.66276980E+01  1.34143543E+00  1.19836027E+01
  42   42   42     Sb   51  --   6.25120834E+01  4.63124548E+01  3.09755889E-01  1.19802829E+01
  43   43   43     Sb   51  --   6.23535125E+01  5.23385899E+01 -3.37207054E-01  1.19822565E+01
  44   44   44     Tl   81  --   2.01991037E+02  7.54554798E+01  1.51238859E+00  1.42126835E+01
  45   45   45     Tl   81  --   1.75876196E+02  8.13468126E+01  3.93421576E+00  1.42046067E+01
------------------------------------------------------------------------------------------------
  Sum                            4.42702310E+03  1.03629662E+03 -9.71107639E-11  3.98000000E+02
```

critic2 took 14.6 s, reading the grids included, with 16 threads (AMD EPYC).

The basins hold 398.000 of the cell's 398 valence electrons, and fill 656.02 of its 656.02 Å³. An atom's charge is the valence count that the calculation gives it, less the electrons N in its basin. Its radius is that of a sphere of the basin's volume.

| Site | Atoms | Fractional position | Valence | N | Charge (e) | Volume (Å³) | Radius (Å) |
| --- | --- | --- | --- | --- | --- | --- | --- |
| Rb1 | 1 | 0.487 0.303 0.011 | 9 | 8.116 | +0.884 | 26.33 | 1.85 |
| Rb2 | 1 | 0.228 0.147 0.306 | 9 | 8.132 | +0.868 | 25.73 | 1.83 |
| Rb3 | 1 | 0.491 0.708 0.029 | 9 | 8.113 | +0.887 | 26.67 | 1.85 |
| Li1 | 1 | 0.015 0.980 0.258 | 3 | 2.109 | +0.891 | 3.52 | 0.94 |
| Li2 | 1 | 0.623 0.451 0.631 | 3 | 2.124 | +0.876 | 2.96 | 0.89 |
| Tl1 | 1 | 0.153 0.566 0.316 | 15 | 14.213 | +0.787 | 29.93 | 1.93 |
| Tl2 | 1 | 0.775 0.775 0.701 | 15 | 14.205 | +0.795 | 26.06 | 1.84 |
| Ag1 | 1 | 0.895 0.055 0.666 | 19 | 18.336 | +0.664 | 20.94 | 1.71 |
| Ag2 | 1 | 0.924 0.391 0.663 | 19 | 18.396 | +0.604 | 20.10 | 1.69 |
| Sb1 | 1 | 0.986 0.179 0.996 | 15 | 11.994 | +3.006 | 9.37 | 1.31 |
| Sb2 | 1 | 0.697 0.271 0.363 | 15 | 11.983 | +3.017 | 9.28 | 1.30 |
| Sb3 | 1 | 0.311 0.406 0.669 | 15 | 11.991 | +3.009 | 9.26 | 1.30 |
| Sb4 | 1 | 0.986 0.510 0.000 | 15 | 11.991 | +3.009 | 9.22 | 1.30 |
| Sb5 | 1 | 0.699 0.604 0.359 | 15 | 11.983 | +3.017 | 9.28 | 1.30 |
| Sb6 | 1 | 0.309 0.743 0.664 | 15 | 11.985 | +3.015 | 9.36 | 1.31 |
| Sb7 | 1 | 0.985 0.843 0.996 | 15 | 11.984 | +3.016 | 9.35 | 1.31 |
| Sb8 | 1 | 0.697 0.936 0.360 | 15 | 11.980 | +3.020 | 9.26 | 1.30 |
| Sb9 | 1 | 0.320 0.070 0.669 | 15 | 11.982 | +3.018 | 9.24 | 1.30 |
| O1 | 1 | 0.838 0.044 0.436 | 6 | 7.277 | -1.277 | 14.41 | 1.51 |
| O2 | 1 | 0.224 0.952 0.557 | 6 | 7.253 | -1.253 | 15.89 | 1.56 |
| O3 | 1 | 0.895 0.199 0.204 | 6 | 7.334 | -1.334 | 13.17 | 1.46 |
| O4 | 1 | 0.403 0.198 0.775 | 6 | 7.240 | -1.240 | 16.55 | 1.58 |
| O5 | 1 | 0.830 0.076 0.955 | 6 | 7.247 | -1.247 | 15.44 | 1.54 |
| O6 | 1 | 0.544 0.322 0.546 | 6 | 7.329 | -1.329 | 13.65 | 1.48 |
| O7 | 1 | 0.145 0.278 0.035 | 6 | 7.258 | -1.258 | 15.32 | 1.54 |
| O8 | 1 | 0.572 0.159 0.283 | 6 | 7.268 | -1.268 | 15.84 | 1.56 |
| O9 | 1 | 0.077 0.490 0.792 | 6 | 7.254 | -1.254 | 12.25 | 1.43 |
| O10 | 1 | 0.823 0.384 0.454 | 6 | 7.272 | -1.272 | 13.48 | 1.48 |
| O11 | 1 | 0.228 0.280 0.557 | 6 | 7.264 | -1.264 | 13.38 | 1.47 |
| O12 | 1 | 0.899 0.528 0.205 | 6 | 7.279 | -1.279 | 13.17 | 1.47 |
| O13 | 1 | 0.412 0.529 0.770 | 6 | 7.311 | -1.311 | 15.59 | 1.55 |
| O14 | 1 | 0.825 0.411 0.957 | 6 | 7.260 | -1.260 | 15.61 | 1.55 |
| O15 | 1 | 0.544 0.654 0.544 | 6 | 7.331 | -1.331 | 13.39 | 1.47 |
| O16 | 1 | 0.148 0.612 0.032 | 6 | 7.265 | -1.265 | 14.16 | 1.50 |
| O17 | 1 | 0.576 0.490 0.281 | 6 | 7.253 | -1.253 | 16.23 | 1.57 |
| O18 | 1 | 0.079 0.823 0.792 | 6 | 7.256 | -1.256 | 12.37 | 1.43 |
| O19 | 1 | 0.832 0.713 0.436 | 6 | 7.249 | -1.249 | 12.54 | 1.44 |
| O20 | 1 | 0.221 0.615 0.562 | 6 | 7.244 | -1.244 | 15.16 | 1.54 |
| O21 | 1 | 0.900 0.866 0.205 | 6 | 7.328 | -1.328 | 13.23 | 1.47 |
| O22 | 1 | 0.403 0.862 0.774 | 6 | 7.253 | -1.253 | 14.84 | 1.52 |
| O23 | 1 | 0.823 0.742 0.972 | 6 | 7.254 | -1.254 | 15.37 | 1.54 |
| O24 | 1 | 0.545 0.987 0.541 | 6 | 7.285 | -1.285 | 12.97 | 1.46 |
| O25 | 1 | 0.138 0.949 0.050 | 6 | 7.307 | -1.307 | 16.47 | 1.58 |
| O26 | 1 | 0.571 0.826 0.280 | 6 | 7.264 | -1.264 | 17.81 | 1.62 |
| O27 | 1 | 0.081 0.151 0.790 | 6 | 7.252 | -1.252 | 11.85 | 1.41 |

For an error bar the charges were found again in r²SCAN with lighter settings: 500 eV, a 2×2×2 mesh, a grid of 120×128×144 points and no rVV10.

```
* Integrated atomic properties
# Integrable properties 1 to 4
# Id   cp   ncp   Name  Z   mult     Volume            Pop             Lap          electrons
  1    1    1      Li   3   --   2.39592527E+01  2.10914249E+00  2.74546232E-01  2.10925908E+00
  2    2    2      Li   3   --   1.99507469E+01  2.12275576E+00  1.00542338E+00  2.12309200E+00
  3    3    3      O    8   --   9.74780696E+01  9.25710019E+00 -8.96608594E-01  7.27867173E+00
  4    4    4      O    8   --   1.07074562E+02  9.28883634E+00  3.18758906E-01  7.25491630E+00
  5    5    5      O    8   --   8.91233226E+01  9.29713830E+00 -1.02619630E+00  7.33833330E+00
  6    6    6      O    8   --   1.11590730E+02  9.20401458E+00  3.84253203E-01  7.24149299E+00
  7    7    7      O    8   --   1.03887166E+02  9.20088549E+00 -5.78189291E-01  7.24578565E+00
  8    8    8      O    8   --   9.20064657E+01  9.30299393E+00 -4.46282216E-01  7.33146511E+00
  9    9    9      O    8   --   1.03296309E+02  9.25924378E+00 -3.73025812E-01  7.25607125E+00
  10   10   10     O    8   --   1.06725324E+02  9.26474368E+00  2.63882093E+00  7.26809761E+00
  11   11   11     O    8   --   8.27566824E+01  9.28160842E+00  5.53542004E-01  7.25757799E+00
  12   12   12     O    8   --   9.11487976E+01  9.27173707E+00 -6.19338821E-01  7.27338725E+00
  13   13   13     O    8   --   9.04368313E+01  9.27654384E+00  7.28037043E-02  7.26651100E+00
  14   14   14     O    8   --   8.91823865E+01  9.24554152E+00  6.50387126E-01  7.28323224E+00
  15   15   15     O    8   --   1.05407380E+02  9.29867111E+00  6.39519091E-01  7.31285896E+00
  16   16   16     O    8   --   1.05231657E+02  9.23969790E+00  4.79487869E-01  7.25865675E+00
  17   17   17     O    8   --   9.02533471E+01  9.31111854E+00  4.86579308E-01  7.33202544E+00
  18   18   18     O    8   --   9.54189995E+01  9.24175914E+00  8.75319084E-01  7.26440625E+00
  19   19   19     O    8   --   1.09671990E+02  9.23449034E+00 -8.11355751E-01  7.25381592E+00
  20   20   20     O    8   --   8.35691696E+01  9.25070124E+00 -4.05454939E+00  7.25933225E+00
  21   21   21     O    8   --   8.47572463E+01  9.27982598E+00 -4.39809106E-01  7.25087125E+00
  22   22   22     O    8   --   1.02559324E+02  9.23847824E+00 -3.14360877E-02  7.24628542E+00
  23   23   23     O    8   --   8.93447332E+01  9.32830037E+00 -1.56354774E-01  7.33208703E+00
  24   24   24     O    8   --   1.00152474E+02  9.21006979E+00 -1.19153331E+00  7.25450711E+00
  25   25   25     O    8   --   1.04057716E+02  9.34702325E+00  4.90229798E+00  7.25390216E+00
  26   26   26     O    8   --   8.74961608E+01  9.26995070E+00 -6.30088030E-01  7.28707080E+00
  27   27   27     O    8   --   1.10950643E+02  9.27597283E+00 -4.57404183E-02  7.30496961E+00
  28   28   28     O    8   --   1.19749980E+02  9.22964121E+00  2.58182599E-01  7.26432736E+00
  29   29   29     O    8   --   8.00397048E+01  9.23940750E+00 -6.00366641E-01  7.25420985E+00
  30   30   30     Rb   37  --   1.78104455E+02  3.46127706E+01 -2.53752071E+00  8.11485543E+00
  31   31   31     Rb   37  --   1.73884096E+02  3.66268048E+01 -3.52721262E+00  8.13055084E+00
  32   32   32     Rb   37  --   1.80542122E+02  3.49031737E+01 -9.62603045E-01  8.11243785E+00
  33   33   33     Ag   47  --   1.41264415E+02  4.55351131E+01  6.31857280E+00  1.83346097E+01
  34   34   34     Ag   47  --   1.35525016E+02  4.49512188E+01  4.68945022E-01  1.83917320E+01
  35   35   35     Sb   51  --   6.32971897E+01  4.63114100E+01  9.82396519E-01  1.19924558E+01
  36   36   36     Sb   51  --   6.25419695E+01  4.61276230E+01  2.62550270E-01  1.19806093E+01
  37   37   37     Sb   51  --   6.21134744E+01  4.65322228E+01 -2.94871552E-01  1.19856686E+01
  38   38   38     Sb   51  --   6.22761255E+01  4.64273163E+01 -5.82068650E-01  1.19897437E+01
  39   39   39     Sb   51  --   6.25142334E+01  4.65366622E+01  9.24633921E-01  1.19798744E+01
  40   40   40     Sb   51  --   6.26793298E+01  4.72024499E+01 -1.13878887E+00  1.19800468E+01
  41   41   41     Sb   51  --   6.31162190E+01  4.63790470E+01 -8.38329530E-01  1.19818825E+01
  42   42   42     Sb   51  --   6.22741360E+01  4.62823780E+01 -2.51491294E-02  1.19774660E+01
  43   43   43     Sb   51  --   6.19542613E+01  4.61959079E+01 -9.01426032E-02  1.19767182E+01
  44   44   44     Tl   81  --   2.02039506E+02  7.33384774E+01  5.43541023E-01  1.42115501E+01
  45   45   45     Tl   81  --   1.75619379E+02  8.56849217E+01 -1.14299973E+00  1.42025846E+01
------------------------------------------------------------------------------------------------
  Sum                            4.42702310E+03  1.02802489E+03 -3.60380614E-11  3.98000006E+02
```

critic2 took 6.2 s, reading the grids included, with 16 threads (AMD EPYC).

Then they were found with those settings in the hybrid HSE06.

```
       N       E                     dE             d eps       ncg     rms          rms(c)
DAV:   1    -0.314784325413E+03   -0.31478E+03   -0.57231E+00  6112   0.165E+01    0.481E+00
DAV:   2    -0.314875506780E+03   -0.91181E-01   -0.70887E-01  6904   0.684E+00    0.609E+00
DAV:   3    -0.314878358058E+03   -0.28513E-02   -0.99515E-02  5888   0.225E+00    0.500E+00
DAV:   4    -0.314879051638E+03   -0.69358E-03   -0.40906E-02  5312   0.142E+00    0.432E+00
DAV:   5    -0.314880033006E+03   -0.98137E-03   -0.17908E-02  4480   0.991E-01    0.334E+00
DAV:   6    -0.314880227767E+03   -0.19476E-03   -0.67263E-03  3456   0.721E-01    0.276E+00
DAV:   7    -0.314880204898E+03    0.22869E-04   -0.32430E-03  2488   0.627E-01    0.219E+00
DAV:   8    -0.314880206488E+03   -0.15896E-05   -0.22973E-03  2336   0.551E-01    0.181E+00
DAV:   9    -0.314880242784E+03   -0.36296E-04   -0.18121E-03  2328   0.529E-01    0.144E+00
DAV:  10    -0.314880294902E+03   -0.52119E-04   -0.14393E-03  2304   0.504E-01    0.118E+00
DAV:  11    -0.314880358261E+03   -0.63358E-04   -0.12014E-03  2304   0.487E-01    0.938E-01
DAV:  12    -0.314880424090E+03   -0.65829E-04   -0.10027E-03  2304   0.472E-01    0.772E-01
DAV:  13    -0.314880490448E+03   -0.66358E-04   -0.86274E-04  2304   0.457E-01    0.612E-01
DAV:  14    -0.314880538342E+03   -0.47894E-04   -0.58618E-04  2064   0.444E-01
   1 F= -.31488054E+03 E0= -.31488054E+03  d E =-.391051E-92
```

```
* Integrated atomic properties
# Integrable properties 1 to 4
# Id   cp   ncp   Name  Z   mult     Volume            Pop             Lap          electrons
  1    1    1      Li   3   --   2.42753686E+01  2.11276685E+00  2.43939004E-01  2.11282133E+00
  2    2    2      Li   3   --   2.01870673E+01  2.12554976E+00  8.02231055E-01  2.12590436E+00
  3    3    3      O    8   --   9.76234153E+01  9.26663675E+00 -9.41362345E-01  7.28786847E+00
  4    4    4      O    8   --   1.07378921E+02  9.29721061E+00  3.12565670E-01  7.26305416E+00
  5    5    5      O    8   --   8.91031236E+01  9.30146568E+00 -9.16474899E-01  7.34218690E+00
  6    6    6      O    8   --   1.11893024E+02  9.21135132E+00  3.87757368E-01  7.24864857E+00
  7    7    7      O    8   --   1.04144443E+02  9.21057464E+00 -4.03471437E-01  7.25520243E+00
  8    8    8      O    8   --   9.21324568E+01  9.30781366E+00 -4.21601294E-01  7.33602572E+00
  9    9    9      O    8   --   1.03307626E+02  9.26547736E+00 -3.40669002E-01  7.26190140E+00
  10   10   10     O    8   --   1.06765487E+02  9.27089805E+00  2.61324659E+00  7.27398837E+00
  11   11   11     O    8   --   8.29828032E+01  9.29207289E+00  5.73721826E-01  7.26757157E+00
  12   12   12     O    8   --   9.14393778E+01  9.28206230E+00 -5.95992747E-01  7.28339155E+00
  13   13   13     O    8   --   9.06798108E+01  9.28596059E+00  4.39253267E-02  7.27552985E+00
  14   14   14     O    8   --   8.93301383E+01  9.25407164E+00  6.97930675E-01  7.29126095E+00
  15   15   15     O    8   --   1.05652321E+02  9.30545654E+00  5.63688234E-01  7.31951001E+00
  16   16   16     O    8   --   1.05629786E+02  9.24991186E+00  4.64625856E-01  7.26865070E+00
  17   17   17     O    8   --   9.03571555E+01  9.31709599E+00  6.19985403E-02  7.33765767E+00
  18   18   18     O    8   --   9.55957230E+01  9.25154654E+00  8.81470943E-01  7.27371865E+00
  19   19   19     O    8   --   1.09831633E+02  9.24194516E+00 -9.04578302E-01  7.26105136E+00
  20   20   20     O    8   --   8.37650849E+01  9.25974926E+00 -3.01732971E+00  7.26792235E+00
  21   21   21     O    8   --   8.51338447E+01  9.29303500E+00 -3.79413217E-01  7.26368503E+00
  22   22   22     O    8   --   1.02887212E+02  9.24831056E+00 -5.58223527E-02  7.25586678E+00
  23   23   23     O    8   --   8.93290306E+01  9.33439948E+00 -1.59359867E-01  7.33774170E+00
  24   24   24     O    8   --   1.00330890E+02  9.21925692E+00 -1.19605422E+00  7.26334355E+00
  25   25   25     O    8   --   1.04315965E+02  9.35695193E+00  4.60316443E+00  7.26351584E+00
  26   26   26     O    8   --   8.76618163E+01  9.27792826E+00 -5.92493140E-01  7.29462621E+00
  27   27   27     O    8   --   1.10816309E+02  9.28182963E+00 -5.33307175E-02  7.31047815E+00
  28   28   28     O    8   --   1.19800264E+02  9.23514965E+00  2.42249383E-01  7.26967267E+00
  29   29   29     O    8   --   8.02589271E+01  9.24854362E+00 -7.06220141E-01  7.26290493E+00
  30   30   30     Rb   37  --   1.78594132E+02  3.46102569E+01 -2.59810362E+00  8.11313657E+00
  31   31   31     Rb   37  --   1.74120716E+02  3.66231982E+01 -3.23674189E+00  8.12748011E+00
  32   32   32     Rb   37  --   1.80977774E+02  3.49005159E+01 -1.11209903E+00  8.11052230E+00
  33   33   33     Ag   47  --   1.40124702E+02  4.55194683E+01  6.39336622E+00  1.83199481E+01
  34   34   34     Ag   47  --   1.34245028E+02  4.49339141E+01  3.71886830E-01  1.83751781E+01
  35   35   35     Sb   51  --   6.29728036E+01  4.62968058E+01  8.41083103E-01  1.19780929E+01
  36   36   36     Sb   51  --   6.22354762E+01  4.61132659E+01  3.12198106E-01  1.19666544E+01
  37   37   37     Sb   51  --   6.18166072E+01  4.65186829E+01 -2.96571246E-01  1.19723922E+01
  38   38   38     Sb   51  --   6.19901078E+01  4.64137181E+01 -4.35525021E-01  1.19764040E+01
  39   39   39     Sb   51  --   6.22010190E+01  4.65230619E+01  1.01859054E+00  1.19665600E+01
  40   40   40     Sb   51  --   6.23697861E+01  4.71892909E+01 -1.21658500E+00  1.19670316E+01
  41   41   41     Sb   51  --   6.27903655E+01  4.63649325E+01 -7.85771850E-01  1.19680849E+01
  42   42   42     Sb   51  --   6.19558136E+01  4.62685045E+01 -3.53464320E-02  1.19638484E+01
  43   43   43     Sb   51  --   6.16584980E+01  4.61822633E+01  9.78869270E-04  1.19634742E+01
  44   44   44     Tl   81  --   2.01529489E+02  7.33113077E+01  6.60918691E-02  1.41857372E+01
  45   45   45     Tl   81  --   1.74831754E+02  8.56507128E+01 -1.09579295E+00  1.41697594E+01
------------------------------------------------------------------------------------------------
  Sum                            4.42702310E+03  1.02802492E+03 -2.82627255E-11  3.98000006E+02
```

The error bar is the root of the sum of the squares of the two changes in each element's mean. It covers the settings and the choice between these two functionals, and not the choice of how to divide space.

| Element | First run (e) | Lighter settings (e) | HSE06 (e) | ± |
| --- | --- | --- | --- | --- |
| Rb | +0.880 | +0.881 | +0.883 | 0.002 |
| Li | +0.884 | +0.884 | +0.881 | 0.003 |
| Tl | +0.791 | +0.793 | +0.822 | 0.029 |
| Ag | +0.634 | +0.637 | +0.652 | 0.016 |
| Sb | +3.014 | +3.017 | +3.031 | 0.014 |
| O | -1.273 | -1.275 | -1.283 | 0.008 |

Hirshfeld's rule divides space otherwise. It shares the density at each point among the atoms in proportion to their free, neutral densities, and usually gives smaller charges. Here it was applied to the smooth valence density of the first run.

```
* Integrated atomic properties
# Integrable properties 1 to 4
# Id   cp   ncp   Name  Z   mult     Volume            Pop             Lap          electrons
  1    1    1      Li   3   --   8.52262939E+01  2.85481556E+00  2.08765922E+00  2.82479890E+00
  2    2    2      Li   3   --   6.91773050E+01  2.90465377E+00  2.16345702E+00  2.87333728E+00
  3    3    3      O    8   --   5.78111294E+01  8.32301189E+00 -2.43876895E+00  6.31198683E+00
  4    4    4      O    8   --   6.34282623E+01  8.34435997E+00 -2.35132599E+00  6.32678934E+00
  5    5    5      O    8   --   5.56032206E+01  8.34621372E+00 -2.52115941E+00  6.35583888E+00
  6    6    6      O    8   --   6.66726067E+01  8.36365427E+00 -2.30329777E+00  6.32715711E+00
  7    7    7      O    8   --   6.32097103E+01  8.32338906E+00 -2.35947650E+00  6.32387281E+00
  8    8    8      O    8   --   5.62731710E+01  8.33424823E+00 -2.47720804E+00  6.35241082E+00
  9    9    9      O    8   --   6.33026504E+01  8.31951861E+00 -2.36162400E+00  6.33171385E+00
  10   10   10     O    8   --   6.45658683E+01  8.31637400E+00 -2.40076317E+00  6.32545032E+00
  11   11   11     O    8   --   5.32298994E+01  8.31858094E+00 -2.46242466E+00  6.31405221E+00
  12   12   12     O    8   --   5.70719892E+01  8.29363691E+00 -2.44093862E+00  6.31057897E+00
  13   13   13     O    8   --   5.79708075E+01  8.34320197E+00 -2.38169009E+00  6.32940574E+00
  14   14   14     O    8   --   5.57742216E+01  8.32627103E+00 -2.50651220E+00  6.32292068E+00
  15   15   15     O    8   --   6.25547360E+01  8.34583226E+00 -2.42547600E+00  6.34358697E+00
  16   16   16     O    8   --   6.41622830E+01  8.33689792E+00 -2.38088025E+00  6.32411792E+00
  17   17   17     O    8   --   5.54467644E+01  8.36534642E+00 -2.50314622E+00  6.35325049E+00
  18   18   18     O    8   --   6.04737150E+01  8.35612031E+00 -2.42513030E+00  6.32358799E+00
  19   19   19     O    8   --   6.60471858E+01  8.34193042E+00 -2.38418868E+00  6.31214816E+00
  20   20   20     O    8   --   5.36081271E+01  8.31518719E+00 -2.45754032E+00  6.31440267E+00
  21   21   21     O    8   --   5.45013275E+01  8.31585298E+00 -2.47700782E+00  6.30169411E+00
  22   22   22     O    8   --   6.18521322E+01  8.32810052E+00 -2.39035214E+00  6.31101634E+00
  23   23   23     O    8   --   5.44569006E+01  8.33914968E+00 -2.50951347E+00  6.34995833E+00
  24   24   24     O    8   --   6.18078704E+01  8.41893220E+00 -2.37446139E+00  6.32539983E+00
  25   25   25     O    8   --   6.23997780E+01  8.30717298E+00 -2.38633676E+00  6.32272570E+00
  26   26   26     O    8   --   5.53983830E+01  8.32027304E+00 -2.49812227E+00  6.32741598E+00
  27   27   27     O    8   --   6.32662248E+01  8.36249869E+00 -2.45251703E+00  6.33966076E+00
  28   28   28     O    8   --   6.83910292E+01  8.37070058E+00 -2.36068637E+00  6.32973248E+00
  29   29   29     O    8   --   5.15949908E+01  8.31266932E+00 -2.45855747E+00  6.31039347E+00
  30   30   30     Rb   37  --   2.34295430E+02  3.54892349E+01  2.08473838E+00  8.69439749E+00
  31   31   31     Rb   37  --   2.20508319E+02  3.57867876E+01  2.01109516E+00  8.67966373E+00
  32   32   32     Rb   37  --   2.37688383E+02  3.57042619E+01  2.05910620E+00  8.68540924E+00
  33   33   33     Ag   47  --   1.54716551E+02  4.50624929E+01  7.61365449E-01  1.86393710E+01
  34   34   34     Ag   47  --   1.42280304E+02  4.67145063E+01  6.49840177E-01  1.86686458E+01
  35   35   35     Sb   51  --   1.39996120E+02  4.92045365E+01  5.58900124E+00  1.43134519E+01
  36   36   36     Sb   51  --   1.39252643E+02  4.87582750E+01  5.54403195E+00  1.43030115E+01
  37   37   37     Sb   51  --   1.36609868E+02  5.24817783E+01  5.63826507E+00  1.43252495E+01
  38   38   38     Sb   51  --   1.35226993E+02  4.91863656E+01  5.65869474E+00  1.43331312E+01
  39   39   39     Sb   51  --   1.39495656E+02  4.85604939E+01  5.62700272E+00  1.43163579E+01
  40   40   40     Sb   51  --   1.41920984E+02  4.86663678E+01  5.65591634E+00  1.43127918E+01
  41   41   41     Sb   51  --   1.40662914E+02  4.89267631E+01  5.61263761E+00  1.43085986E+01
  42   42   42     Sb   51  --   1.39745615E+02  4.86175473E+01  5.61788475E+00  1.43115869E+01
  43   43   43     Sb   51  --   1.39047728E+02  5.46610242E+01  5.71792323E+00  1.43281079E+01
  44   44   44     Tl   81  --   2.19094217E+02  7.58424217E+01  1.39346151E+00  1.46091114E+01
  45   45   45     Tl   81  --   2.01202791E+02  8.17851712E+01  1.61702512E+00  1.46517095E+01
------------------------------------------------------------------------------------------------
  Sum                            4.42702310E+03  1.03629662E+03 -8.06499756E-10  3.98000000E+02
```

critic2 took 40.3 s, reading the grids included, with 16 threads (AMD EPYC).

| Element | Valence | Mean N | Hirshfeld charge (e) | Bader charge (e) |
| --- | --- | --- | --- | --- |
| Rb | 9 | 8.687 | +0.314 | +0.880 |
| Li | 3 | 2.849 | +0.151 | +0.884 |
| Tl | 15 | 14.630 | +0.370 | +0.791 |
| Ag | 19 | 18.654 | +0.346 | +0.634 |
| Sb | 15 | 14.317 | +0.683 | +3.014 |
| O | 6 | 6.327 | -0.327 | -1.273 |

The nominal charges are oxidation states that were assumed with the composition, and not calculated, so they need not be this structure's. Against them the mean Bader charges are Rb +0.88 for +1 (88%), Li +0.88 for +1 (88%), Tl +0.79 for +1 (79%), Ag +0.63 for +1 (63%), Sb +3.01 for +5 (60%) and O -1.27 for -2 (64%).

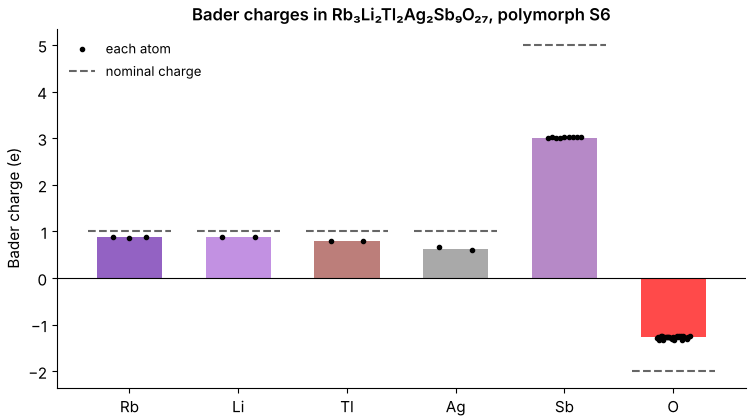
The Bader charge of each atom (dots) and each element's mean (bars), with the assumed nominal charges (dashed).

Neighbours are pairs with no third atom in the sphere that they span, and within 1.2 times either atom's nearest distance, with each distance scaled by the two covalent radii. A contact with under a fifth of the density of the densest one between the same elements is left out, as is one whose line dips twice. Along each pair's straight line the density of all electrons was interpolated, and its least value found. That lies close to the bond critical point of an unbent bond. It is low where closed shells touch, and higher where electrons are shared. Its place divides the distance into two radii.

| Pair | Distance (Å) | In the cell | Least density (e/Å³) | First radius (Å) | Second radius (Å) |
| --- | --- | --- | --- | --- | --- |
| Sb8–O24 | 1.943 | 1 | 0.889 | 0.99 | 0.95 |
| Sb2–O6 | 1.958 | 1 | 0.866 | 1.00 | 0.96 |
| Sb9–O24 | 1.963 | 1 | 0.842 | 1.02 | 0.94 |
| Sb5–O12 | 1.965 | 1 | 0.854 | 1.00 | 0.96 |
| Sb4–O12 | 1.974 | 1 | 0.837 | 1.01 | 0.97 |
| Sb7–O18 | 1.976 | 1 | 0.839 | 1.01 | 0.97 |
| Sb5–O15 | 1.978 | 1 | 0.821 | 1.03 | 0.95 |
| Sb2–O3 | 1.980 | 1 | 0.830 | 1.01 | 0.97 |
| Sb9–O4 | 1.980 | 1 | 0.867 | 1.01 | 0.97 |
| Sb9–O22 | 1.984 | 1 | 0.849 | 1.01 | 0.97 |
| Sb8–O21 | 1.985 | 1 | 0.816 | 1.03 | 0.95 |
| Sb2–O17 | 1.987 | 1 | 0.852 | 1.01 | 0.97 |
| Sb6–O20 | 1.988 | 1 | 0.840 | 1.01 | 0.97 |
| Sb6–O18 | 1.989 | 1 | 0.815 | 1.03 | 0.95 |
| Sb6–O15 | 1.991 | 1 | 0.799 | 1.02 | 0.98 |
| Sb1–O27 | 1.992 | 1 | 0.811 | 1.02 | 0.98 |
| Sb3–O6 | 1.992 | 1 | 0.796 | 1.02 | 0.98 |
| Sb8–O8 | 1.992 | 1 | 0.844 | 1.02 | 0.98 |
| Sb3–O4 | 1.994 | 1 | 0.844 | 1.02 | 0.98 |
| Sb4–O7 | 1.994 | 1 | 0.836 | 1.02 | 0.98 |
| Sb5–O17 | 1.994 | 1 | 0.838 | 1.02 | 0.98 |
| Sb7–O23 | 1.994 | 1 | 0.834 | 1.02 | 0.98 |
| Sb8–O26 | 1.994 | 1 | 0.838 | 1.02 | 0.98 |
| Sb3–O9 | 1.995 | 1 | 0.806 | 1.02 | 0.98 |
| Sb1–O7 | 1.996 | 1 | 0.829 | 1.02 | 0.98 |
| Sb7–O21 | 1.997 | 1 | 0.793 | 1.02 | 0.98 |
| Sb6–O2 | 1.999 | 1 | 0.827 | 1.02 | 0.98 |
| Sb2–O8 | 2.001 | 1 | 0.823 | 1.02 | 0.98 |
| Sb4–O23 | 2.001 | 1 | 0.820 | 1.02 | 0.98 |
| Sb3–O11 | 2.002 | 1 | 0.825 | 1.02 | 0.98 |
| Sb5–O26 | 2.002 | 1 | 0.816 | 1.02 | 0.98 |
| Sb3–O20 | 2.003 | 1 | 0.824 | 1.02 | 0.98 |
| Sb4–O9 | 2.004 | 1 | 0.796 | 1.02 | 0.98 |
| Sb6–O22 | 2.007 | 1 | 0.815 | 1.02 | 0.98 |
| Sb7–O5 | 2.007 | 1 | 0.812 | 1.02 | 0.98 |
| Sb7–O16 | 2.007 | 1 | 0.815 | 1.02 | 0.98 |
| Sb1–O14 | 2.009 | 1 | 0.809 | 1.02 | 0.98 |
| Sb1–O3 | 2.009 | 1 | 0.770 | 1.02 | 0.98 |
| Sb1–O5 | 2.011 | 1 | 0.810 | 1.03 | 0.99 |
| Sb5–O19 | 2.011 | 1 | 0.800 | 1.03 | 0.99 |
| Sb9–O27 | 2.016 | 1 | 0.771 | 1.03 | 0.99 |
| Sb4–O16 | 2.017 | 1 | 0.794 | 1.03 | 0.99 |
| Sb8–O19 | 2.019 | 1 | 0.792 | 1.03 | 0.99 |
| Sb3–O13 | 2.023 | 1 | 0.788 | 1.03 | 0.99 |
| Sb1–O25 | 2.025 | 1 | 0.787 | 1.03 | 0.99 |
| Sb4–O14 | 2.029 | 1 | 0.775 | 1.03 | 0.99 |
| Sb9–O2 | 2.030 | 1 | 0.777 | 1.04 | 0.99 |
| Sb9–O11 | 2.035 | 1 | 0.769 | 1.04 | 1.00 |
| Sb2–O1 | 2.037 | 1 | 0.760 | 1.04 | 1.00 |
| Sb7–O25 | 2.038 | 1 | 0.763 | 1.04 | 1.00 |
| Sb6–O13 | 2.043 | 1 | 0.753 | 1.04 | 1.00 |
| Sb5–O10 | 2.054 | 1 | 0.730 | 1.05 | 1.01 |
| Sb2–O10 | 2.062 | 1 | 0.719 | 1.05 | 1.01 |
| Sb8–O1 | 2.068 | 1 | 0.710 | 1.05 | 1.01 |
| Ag2–O10 | 2.309 | 1 | 0.361 | 1.20 | 1.11 |
| Ag1–O1 | 2.333 | 1 | 0.338 | 1.21 | 1.12 |
| Ag2–O9 | 2.364 | 1 | 0.327 | 1.23 | 1.13 |
| Ag2–O27 | 2.389 | 1 | 0.308 | 1.24 | 1.15 |
| Ag2–O11 | 2.399 | 1 | 0.305 | 1.25 | 1.15 |
| Ag1–O18 | 2.412 | 1 | 0.291 | 1.25 | 1.16 |
| Ag1–O27 | 2.554 | 1 | 0.214 | 1.33 | 1.23 |
| Ag1–O2 | 2.595 | 1 | 0.202 | 1.35 | 1.25 |
| Tl2–O19 | 2.549 | 1 | 0.261 | 1.35 | 1.20 |
| Li1–O21 | 1.834 | 1 | 0.281 | 0.70 | 1.14 |
| Li2–O6 | 1.841 | 1 | 0.276 | 0.70 | 1.14 |
| Li2–O15 | 1.864 | 1 | 0.259 | 0.71 | 1.16 |
| Li1–O3 | 1.884 | 1 | 0.247 | 0.70 | 1.19 |
| Li2–O13 | 1.935 | 1 | 0.217 | 0.72 | 1.22 |
| Li1–O1 | 2.018 | 1 | 0.172 | 0.75 | 1.27 |
| Li1–O25 | 2.061 | 1 | 0.157 | 0.76 | 1.30 |
| Li2–O10 | 2.106 | 1 | 0.143 | 0.78 | 1.33 |
| Tl2–Ag1 | 3.089 | 1 | 0.151 | 1.58 | 1.51 |
| Tl2–Ag2 | 3.177 | 1 | 0.128 | 1.62 | 1.56 |
| Ag1–Ag2 | 3.166 | 1 | 0.108 | 1.58 | 1.58 |
| Rb2–O11 | 2.738 | 1 | 0.142 | 1.45 | 1.29 |
| Rb1–O5 | 2.746 | 1 | 0.139 | 1.46 | 1.29 |
| Rb3–O22 | 2.778 | 1 | 0.129 | 1.47 | 1.31 |
| Rb1–O4 | 2.789 | 1 | 0.124 | 1.48 | 1.31 |
| Rb3–O25 | 2.841 | 1 | 0.114 | 1.51 | 1.34 |
| Rb2–O7 | 2.849 | 1 | 0.117 | 1.51 | 1.34 |
| Rb1–O8 | 2.899 | 1 | 0.102 | 1.54 | 1.36 |
| Rb2–O2 | 2.900 | 1 | 0.101 | 1.54 | 1.36 |
| Rb3–O23 | 2.930 | 1 | 0.093 | 1.55 | 1.38 |
| Rb2–O8 | 2.941 | 1 | 0.094 | 1.56 | 1.38 |
| Rb1–O13 | 2.948 | 1 | 0.091 | 1.56 | 1.39 |
| Rb3–O26 | 2.955 | 1 | 0.089 | 1.57 | 1.39 |
| Rb2–O3 | 2.973 | 1 | 0.097 | 1.55 | 1.43 |
| Rb1–O7 | 2.976 | 1 | 0.085 | 1.58 | 1.40 |
| Rb3–O14 | 2.978 | 1 | 0.086 | 1.58 | 1.40 |
| Rb3–O17 | 2.998 | 1 | 0.082 | 1.59 | 1.41 |
| Rb1–O16 | 3.028 | 1 | 0.077 | 1.60 | 1.42 |
| Rb2–O26 | 3.107 | 1 | 0.066 | 1.62 | 1.49 |
| Rb2–O10 | 3.309 | 1 | 0.044 | 1.72 | 1.59 |
| Rb3–O13 | 3.337 | 1 | 0.041 | 1.74 | 1.60 |
| Rb1–O14 | 3.358 | 1 | 0.040 | 1.75 | 1.61 |
| Li2–Ag2 | 2.442 | 1 | 0.099 | 0.85 | 1.59 |
| Li2–Ag1 | 3.371 | 1 | 0.035 | 1.28 | 2.09 |
| Rb2–Tl1 | 3.578 | 1 | 0.052 | 1.72 | 1.86 |
| Rb1–Tl1 | 3.832 | 1 | 0.036 | 1.80 | 2.03 |
| Rb3–Tl2 | 3.838 | 1 | 0.033 | 1.84 | 2.00 |
| Rb3–Tl1 | 4.205 | 1 | 0.018 | 1.98 | 2.23 |
| Rb2–Li1 | 2.904 | 1 | 0.032 | 1.89 | 1.02 |
| Rb1–Rb3 | 3.700 | 1 | 0.025 | 1.85 | 1.85 |
| Rb1–Rb2 | 3.881 | 1 | 0.020 | 1.94 | 1.94 |

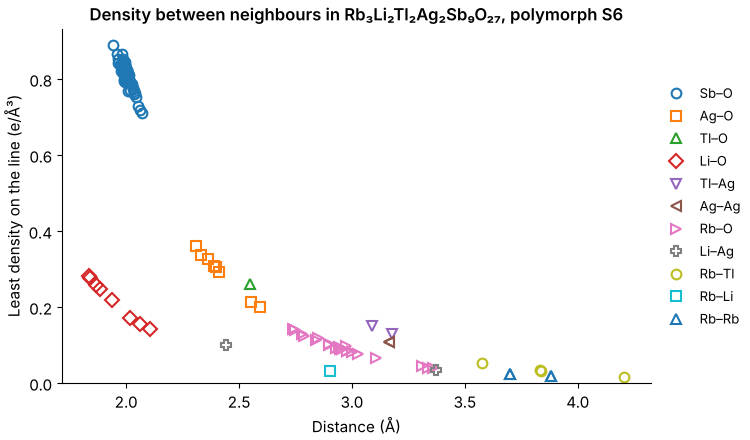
The least electron density on the straight line between each pair of neighbours, against their distance.

This is the density in e/Å³ along the densest contact of each pair of elements, against the share of the way from the first atom to the second.

| Share | Sb–O, 1.94 Å | Ag–O, 2.31 Å | Tl–O, 2.55 Å | Li–O, 1.83 Å | Tl–Ag, 3.09 Å | Ag–Ag, 3.17 Å | Rb–O, 2.74 Å | Li–Ag, 2.44 Å | Rb–Tl, 3.58 Å | Rb–Li, 2.90 Å | Rb–Rb, 3.70 Å |
| --- | --- | --- | --- | --- | --- | --- | --- | --- | --- | --- | --- |
| 0.15 | 38.5 | 21.2 | 29.1 | 4.84 | 16.8 | 12.4 | 11.6 | 2 | 3.86 | 8.72 | 3.49 |
| 0.20 | 25.3 | 13.5 | 12.8 | 1.96 | 6.61 | 5.18 | 3.63 | 0.65 | 1.93 | 3.12 | 1.76 |
| 0.25 | 14 | 7.32 | 5.91 | 0.855 | 2.54 | 1.95 | 2.13 | 0.239 | 0.973 | 1.87 | 0.859 |
| 0.30 | 6.66 | 3.52 | 2.69 | 0.434 | 1.07 | 0.786 | 1.28 | 0.12 | 0.447 | 1.09 | 0.38 |
| 0.35 | 3.13 | 1.68 | 1.29 | 0.295 | 0.523 | 0.356 | 0.727 | 0.0992 | 0.198 | 0.594 | 0.162 |
| 0.40 | 1.64 | 0.85 | 0.676 | 0.291 | 0.291 | 0.191 | 0.398 | 0.117 | 0.0937 | 0.313 | 0.0696 |
| 0.45 | 1.06 | 0.495 | 0.397 | 0.366 | 0.189 | 0.125 | 0.226 | 0.162 | 0.0565 | 0.165 | 0.0341 |
| 0.50 | 0.893 | 0.37 | 0.281 | 0.511 | 0.153 | 0.108 | 0.152 | 0.245 | 0.0539 | 0.0896 | 0.0251 |
| 0.55 | 0.938 | 0.379 | 0.265 | 0.746 | 0.165 | 0.127 | 0.147 | 0.4 | 0.0768 | 0.0529 | 0.034 |
| 0.60 | 1.16 | 0.492 | 0.337 | 1.12 | 0.237 | 0.195 | 0.205 | 0.714 | 0.133 | 0.0366 | 0.0694 |
| 0.65 | 1.56 | 0.745 | 0.521 | 1.7 | 0.426 | 0.361 | 0.347 | 1.38 | 0.256 | 0.0323 | 0.161 |
| 0.70 | 2.21 | 1.23 | 0.905 | 2.57 | 0.911 | 0.791 | 0.643 | 2.83 | 0.536 | 0.0413 | 0.379 |
| 0.75 | 3.17 | 2.07 | 1.65 | 3.84 | 2.21 | 1.96 | 1.25 | 5.98 | 1.28 | 0.0873 | 0.859 |
| 0.80 | 4.49 | 3.46 | 3 | 5.54 | 5.68 | 5.2 | 2.42 | 11.7 | 3.59 | 0.28 | 1.76 |
| 0.85 | 6.14 | 5.43 | 5.17 | 7.68 | 13 | 12.5 | 4.45 | 18.8 | 10.9 | 1.04 | 3.5 |

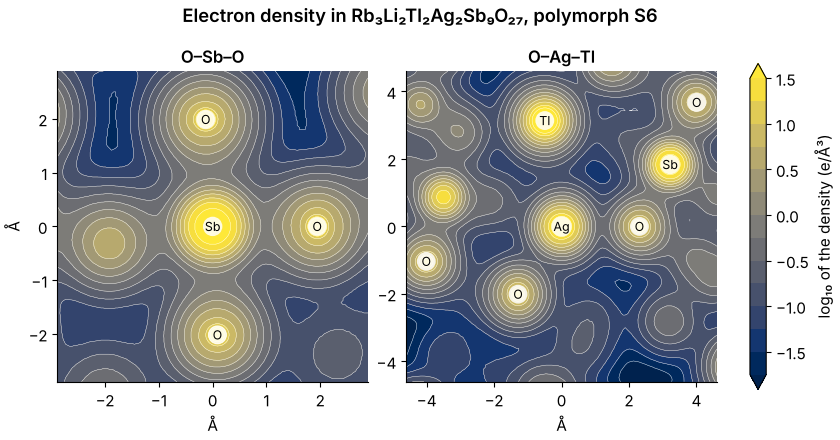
The density of all electrons in planes through O–Sb–O and O–Ag–Tl, with contours a quarter of a decade apart. Atoms within 0.35 Å of a plane are labelled.

The electron localisation function, ELF, is near 1 where electrons pair, 0.5 in a uniform gas, and near 0 between closed shells. It was found from the smooth valence orbitals on a grid of 54×54×60 points, so it is only qualitative near a nucleus, and means nothing inside the cores. These are its values along the same lines.

| Share | Sb–O | Ag–O | Tl–O | Li–O | Tl–Ag | Ag–Ag | Rb–O | Li–Ag | Rb–Tl | Rb–Li | Rb–Rb |
| --- | --- | --- | --- | --- | --- | --- | --- | --- | --- | --- | --- |
| 0.25 | 0.04 | 0.61 | 0.15 | 0.52 | 0.24 | 0.48 | 0.89 | 0.21 | 0.88 | 0.89 | 0.87 |
| 0.30 | 0.11 | 0.54 | 0.24 | 0.10 | 0.37 | 0.34 | 0.88 | 0.00 | 0.80 | 0.89 | 0.79 |
| 0.35 | 0.20 | 0.40 | 0.34 | 0.00 | 0.39 | 0.22 | 0.83 | 0.04 | 0.55 | 0.84 | 0.60 |
| 0.40 | 0.27 | 0.23 | 0.34 | 0.08 | 0.31 | 0.14 | 0.60 | 0.07 | 0.14 | 0.74 | 0.23 |
| 0.45 | 0.30 | 0.12 | 0.23 | 0.34 | 0.21 | 0.08 | 0.24 | 0.15 | 0.03 | 0.52 | 0.02 |
| 0.50 | 0.36 | 0.09 | 0.12 | 0.62 | 0.13 | 0.07 | 0.06 | 0.21 | 0.04 | 0.23 | 0.01 |
| 0.55 | 0.49 | 0.17 | 0.12 | 0.80 | 0.12 | 0.09 | 0.05 | 0.26 | 0.16 | 0.06 | 0.02 |
| 0.60 | 0.65 | 0.41 | 0.30 | 0.86 | 0.17 | 0.15 | 0.23 | 0.33 | 0.34 | 0.02 | 0.23 |
| 0.65 | 0.76 | 0.68 | 0.60 | 0.88 | 0.26 | 0.23 | 0.57 | 0.43 | 0.39 | 0.01 | 0.60 |
| 0.70 | 0.79 | 0.81 | 0.81 | 0.88 | 0.37 | 0.35 | 0.78 | 0.53 | 0.42 | 0.00 | 0.80 |
| 0.75 | 0.77 | 0.84 | 0.87 | 0.85 | 0.50 | 0.49 | 0.85 | 0.60 | 0.36 | 0.03 | 0.87 |

| Pair | Mean ELF where the density is least |
| --- | --- |
| Sb–O | 0.40 |
| Ag–O | 0.09 |
| Tl–O | 0.10 |
| Li–O | 0.03 |
| Tl–Ag | 0.11 |
| Ag–Ag | 0.07 |
| Rb–O | 0.03 |
| Li–Ag | 0.03 |
| Rb–Tl | 0.02 |
| Rb–Li | 0.01 |
| Rb–Rb | 0.01 |

Its maxima above 0.6 that lie over 0.45 Å from every nucleus mark bonding pairs, lone pairs, or the closed outer shell of an anion or a cation. One this close to a heavy atom can lie inside its core. In a void with almost no density the function is unreliable. Those over 0.5 Å beyond the nearest atom's covalent radius aren't listed. This is the highest beside each site.

| Nearest site | ELF | Fractional position | Distance (Å) | Next nearest | Its distance (Å) |
| --- | --- | --- | --- | --- | --- |
| Rb2 | 0.90 | 0.278 0.111 0.367 | 0.75 | O11 | 2.31 |
| Rb3 | 0.90 | 0.481 0.796 0.017 | 0.77 | O22 | 2.48 |
| Rb1 | 0.90 | 0.481 0.222 0.033 | 0.77 | O8 | 2.58 |
| O1 | 0.89 | 0.907 0.019 0.400 | 0.59 | Li1 | 1.48 |
| O22 | 0.89 | 0.370 0.870 0.833 | 0.58 | Sb9 | 2.27 |
| O13 | 0.89 | 0.389 0.537 0.833 | 0.61 | Sb6 | 2.34 |
| O25 | 0.89 | 0.204 0.926 0.017 | 0.56 | Sb1 | 2.28 |
| O4 | 0.89 | 0.370 0.204 0.833 | 0.57 | Sb9 | 2.23 |
| O10 | 0.89 | 0.889 0.352 0.417 | 0.58 | Sb2 | 2.18 |
| O7 | 0.89 | 0.204 0.259 0.983 | 0.62 | Sb4 | 2.23 |
| O23 | 0.89 | 0.759 0.759 0.017 | 0.60 | Sb4 | 2.26 |
| O16 | 0.89 | 0.204 0.593 0.983 | 0.58 | Sb7 | 2.23 |
| O14 | 0.89 | 0.759 0.426 0.000 | 0.61 | Sb1 | 2.24 |
| O17 | 0.89 | 0.593 0.481 0.217 | 0.61 | Sb2 | 2.24 |
| O2 | 0.89 | 0.259 0.944 0.500 | 0.57 | Sb9 | 2.27 |
| O5 | 0.89 | 0.759 0.111 0.983 | 0.58 | Rb1 | 2.21 |
| O26 | 0.89 | 0.574 0.833 0.217 | 0.60 | Sb8 | 2.29 |
| O8 | 0.89 | 0.500 0.185 0.317 | 0.60 | Sb8 | 2.22 |
| O20 | 0.89 | 0.148 0.648 0.583 | 0.57 | Sb6 | 2.14 |
| O11 | 0.88 | 0.278 0.259 0.500 | 0.62 | Sb9 | 2.24 |
| O9 | 0.88 | 0.056 0.556 0.783 | 0.55 | Sb4 | 2.13 |
| O18 | 0.88 | 0.056 0.778 0.767 | 0.60 | Sb6 | 2.11 |
| O3 | 0.88 | 0.926 0.130 0.217 | 0.58 | Li1 | 1.31 |
| O19 | 0.88 | 0.815 0.722 0.500 | 0.61 | Tl2 | 1.94 |
| O27 | 0.88 | 0.074 0.093 0.783 | 0.57 | Sb1 | 2.12 |
| O6 | 0.88 | 0.574 0.370 0.567 | 0.64 | Li2 | 1.21 |
| O12 | 0.88 | 0.926 0.463 0.217 | 0.54 | Sb4 | 2.11 |
| O21 | 0.88 | 0.944 0.889 0.233 | 0.61 | Li1 | 1.26 |
| O15 | 0.88 | 0.574 0.593 0.583 | 0.63 | Li2 | 1.25 |
| O24 | 0.87 | 0.574 0.037 0.550 | 0.61 | Sb8 | 2.00 |
| Ag2 | 0.63 | 0.963 0.333 0.683 | 0.53 | O27 | 1.87 |
| Ag1 | 0.63 | 0.944 0.000 0.683 | 0.54 | O18 | 1.89 |

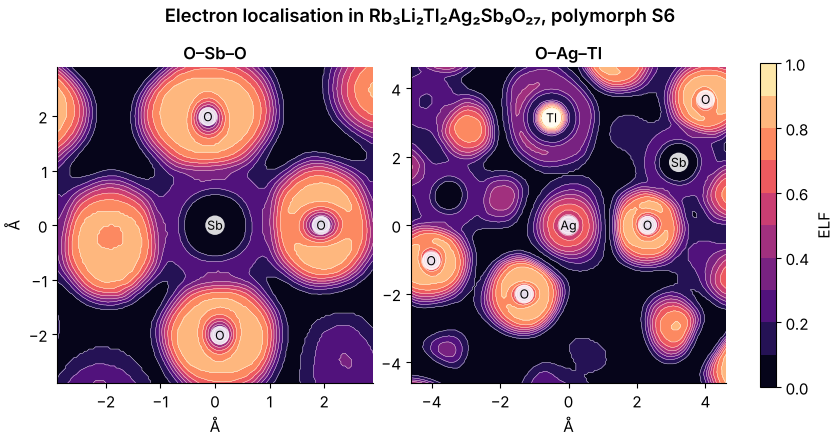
The electron localisation function of the valence electrons in planes through O–Sb–O and O–Ag–Tl. Atoms within 0.35 Å of a plane are labelled, and values inside their cores mean nothing. Any specks or ragged edges where the density is low are numerical noise.

VASP averages an electron's electrostatic energy in the smooth density over a small sphere round each nucleus. Between atoms of one element, a lower energy tends to bind the core electrons more tightly. It isn't a core level, which also feels exchange and correlation, and the true shape of the atom's own shells inside its sphere. So calculated core levels can split by more or less. These are VASP's values in eV, with the atoms in order of atomic number.

```
 average (electrostatic) potential at core
       1 -40.2149       2 -39.7658       3-120.2319       4-119.8575       5-119.6314
       6-119.6789       7-119.9832       8-119.5984       9-119.7903      10-120.1057
      11-119.7751      12-120.2143      13-120.0282      14-119.5088      15-119.9009
      16-119.9575      17-119.5504      18-119.8266      19-120.0730      20-119.7646
      21-120.0852      22-119.8672      23-119.7710      24-119.8310      25-119.8850
      26-119.4942      27-119.9612      28-119.9724      29-119.8912      30 -56.1453
      31 -56.3999      32 -56.1685      33 -93.9844      34 -94.3172      35 -89.1518
      36 -89.2468      37 -89.0881      38 -89.0572      39 -89.1513      40 -89.0659
      41 -89.1347      42 -89.2175      43 -89.0525      44 -53.9922      45 -53.8231
```

| Site | Energy at the core (eV) | Below the element's mean (eV) | Madelung potential of the Bader charges (V) | Of the nominal charges (V) |
| --- | --- | --- | --- | --- |
| Rb1 | -56.145 | -0.09 | -9.15 | -12.89 |
| Rb2 | -56.400 | +0.16 | -8.72 | -12.27 |
| Rb3 | -56.169 | -0.07 | -9.27 | -13.06 |
| Li1 | -40.215 | +0.22 | -11.70 | -15.44 |
| Li2 | -39.766 | -0.22 | -10.95 | -13.63 |
| Tl1 | -53.992 | +0.08 | -8.98 | -13.23 |
| Tl2 | -53.823 | -0.08 | -8.92 | -12.47 |
| Ag1 | -93.984 | -0.17 | -8.70 | -13.32 |
| Ag2 | -94.317 | +0.17 | -7.71 | -12.63 |
| Sb1 | -89.152 | +0.02 | -30.04 | -48.47 |
| Sb2 | -89.247 | +0.12 | -29.94 | -48.09 |
| Sb3 | -89.088 | -0.04 | -30.17 | -48.48 |
| Sb4 | -89.057 | -0.07 | -30.19 | -48.79 |
| Sb5 | -89.151 | +0.02 | -30.33 | -48.74 |
| Sb6 | -89.066 | -0.06 | -30.36 | -48.75 |
| Sb7 | -89.135 | +0.01 | -30.32 | -48.85 |
| Sb8 | -89.218 | +0.09 | -30.48 | -48.94 |
| Sb9 | -89.052 | -0.08 | -30.60 | -49.04 |
| O1 | -120.232 | +0.37 | +15.81 | +25.18 |
| O2 | -119.858 | 0.00 | +15.14 | +25.01 |
| O3 | -119.631 | -0.23 | +17.78 | +27.59 |
| O4 | -119.679 | -0.18 | +15.19 | +25.32 |
| O5 | -119.983 | +0.12 | +15.58 | +25.60 |
| O6 | -119.598 | -0.26 | +17.98 | +28.52 |
| O7 | -119.790 | -0.07 | +15.68 | +25.44 |
| O8 | -120.106 | +0.25 | +16.39 | +26.49 |
| O9 | -119.775 | -0.09 | +15.92 | +26.77 |
| O10 | -120.214 | +0.35 | +15.85 | +25.52 |
| O11 | -120.028 | +0.17 | +15.56 | +25.66 |
| O12 | -119.509 | -0.35 | +16.08 | +26.40 |
| O13 | -119.901 | +0.04 | +16.82 | +26.12 |
| O14 | -119.957 | +0.10 | +15.71 | +25.60 |
| O15 | -119.550 | -0.31 | +17.79 | +28.08 |
| O16 | -119.827 | -0.03 | +15.71 | +25.29 |
| O17 | -120.073 | +0.21 | +16.30 | +26.61 |
| O18 | -119.765 | -0.10 | +15.99 | +26.79 |
| O19 | -120.085 | +0.22 | +14.96 | +24.61 |
| O20 | -119.867 | +0.01 | +15.31 | +25.46 |
| O21 | -119.771 | -0.09 | +17.51 | +27.22 |
| O22 | -119.831 | -0.03 | +15.50 | +25.46 |
| O23 | -119.885 | +0.02 | +15.67 | +25.59 |
| O24 | -119.494 | -0.37 | +16.35 | +27.10 |
| O25 | -119.961 | +0.10 | +16.48 | +25.49 |
| O26 | -119.972 | +0.11 | +15.80 | +25.69 |
| O27 | -119.891 | +0.03 | +15.87 | +26.87 |

The Madelung potentials are Ewald sums over point charges at the other nuclei. A higher one binds electrons more tightly, but it leaves out the atom's own charge and the shapes of its neighbours, so it need not follow small shifts. Their energy, E = ½ Σ qV, is -16.04 eV per atom with the Bader charges and -41.34 with the nominal ones.

## Thermal expansion and heat capacity of polymorph S6

The phonons here are calculated in the learned interatomic potential that was used for the structure search.

A harmonic crystal doesn't expand. A real one does because its frequencies change with strain, so that straining it can lower the phonons' free energy at the cost of some elastic energy. Two routes are taken. The first expands to first order about the static structure, which gives every direction. The second finds the least of the free energy over several volumes, which also gives the bulk modulus against temperature, but it keeps the static shape of the cell at each volume. Neither includes the change of frequency that the phonons' own amplitudes bring.

### Polymorph S6

The structure (P1, 45 atoms) was taken from DFT and relaxed again in the learned potential, since phonons need a structure at rest in the forces that are used. Its volume went from 14.578 to 14.400 Å³ per atom, a change of −1.2%, and the furthest that an atom moved within the cell was 0.096 Å. The conventional cell is then a = 8.460, b = 9.014 and c = 9.497 Å, with α = 86.9°, β = 80.8° and γ = 65.0°.

The force constants come from moving each of the 45 atoms of the primitive cell by ±0.02 Å along three axes, in a supercell of 3240 atoms whose shortest repeat is 38.2 Å. On a mesh of 8×8×6 wave vectors, which avoids Γ, the frequencies reach 25.54 THz and average 10.81 THz. As interpolated, the lowest is imaginary, at 0.57i THz, and the 0.01% of the modes that are imaginary or under 0.1 THz are left out of every sum.

The softest interpolated modes were calculated again in supercells that hold their wave vectors, which are given in the conventional cell's reciprocal axes.

| q | Atoms in the supercell | Lowest mode as interpolated (THz) | Calculated directly (THz) |
| --- | --- | --- | --- |
| (−1/12, 1/6, 1/12) | 540 | 0.57i | 0.42 |
| (1/8, −1/8, −1/8) | 360 | 0.50i | 0.48 |

The mesh's modes are spread as follows, per atom of the crystal. Each mode is divided among the elements by their shares of its kinetic energy.

| Frequency (THz) | All | Li | O | Rb | Ag | Sb | Tl |
| --- | --- | --- | --- | --- | --- | --- | --- |
| 0.00 to 0.85 | 0.0350 | 0.0001 | 0.0019 | 0.0018 | 0.0033 | 0.0043 | 0.0236 |
| 0.85 to 1.70 | 0.1412 | 0.0003 | 0.0083 | 0.0322 | 0.0296 | 0.0186 | 0.0522 |
| 1.70 to 2.55 | 0.2194 | 0.0006 | 0.0133 | 0.0736 | 0.0541 | 0.0322 | 0.0457 |
| 2.55 to 3.41 | 0.1615 | 0.0008 | 0.0197 | 0.0687 | 0.0143 | 0.0515 | 0.0064 |
| 3.41 to 4.26 | 0.1436 | 0.0010 | 0.0268 | 0.0170 | 0.0148 | 0.0808 | 0.0033 |
| 4.26 to 5.11 | 0.1265 | 0.0009 | 0.0236 | 0.0045 | 0.0123 | 0.0842 | 0.0011 |
| 5.11 to 5.96 | 0.0522 | 0.0006 | 0.0171 | 0.0006 | 0.0008 | 0.0329 | 0.0002 |
| 5.96 to 6.81 | 0.0877 | 0.0012 | 0.0425 | 0.0006 | 0.0011 | 0.0422 | 0.0002 |
| 6.81 to 7.66 | 0.1218 | 0.0031 | 0.0844 | 0.0002 | 0.0006 | 0.0332 | 0.0002 |
| 7.66 to 8.51 | 0.1292 | 0.0045 | 0.0910 | 0.0002 | 0.0009 | 0.0325 | 0.0001 |
| 8.51 to 9.36 | 0.1376 | 0.0034 | 0.1012 | 0.0001 | 0.0003 | 0.0326 | 0.0001 |
| 9.36 to 10.22 | 0.1037 | 0.0029 | 0.0698 | 0.0001 | 0.0002 | 0.0306 | 0.0001 |
| 10.22 to 11.07 | 0.1101 | 0.0048 | 0.0788 | 0.0001 | 0.0001 | 0.0262 | 0.0001 |
| 11.07 to 11.92 | 0.1073 | 0.0080 | 0.0847 | 0.0000 | 0.0001 | 0.0143 | 0.0001 |
| 11.92 to 12.77 | 0.0786 | 0.0103 | 0.0587 | 0.0000 | 0.0001 | 0.0094 | 0.0000 |
| 12.77 to 13.62 | 0.1179 | 0.0140 | 0.0968 | 0.0000 | 0.0001 | 0.0070 | 0.0000 |
| 13.62 to 14.47 | 0.0941 | 0.0055 | 0.0807 | 0.0000 | 0.0002 | 0.0077 | 0.0000 |
| 14.47 to 15.32 | 0.1403 | 0.0104 | 0.1216 | 0.0000 | 0.0000 | 0.0082 | 0.0000 |
| 15.32 to 16.17 | 0.1404 | 0.0112 | 0.1188 | 0.0000 | 0.0000 | 0.0104 | 0.0000 |
| 16.17 to 17.03 | 0.1000 | 0.0094 | 0.0837 | 0.0000 | 0.0001 | 0.0068 | 0.0000 |
| 17.03 to 17.88 | 0.1330 | 0.0083 | 0.1158 | 0.0000 | 0.0000 | 0.0088 | 0.0000 |
| 17.88 to 18.73 | 0.1741 | 0.0129 | 0.1522 | 0.0000 | 0.0000 | 0.0089 | 0.0000 |
| 18.73 to 19.58 | 0.1117 | 0.0117 | 0.0937 | 0.0000 | 0.0000 | 0.0062 | 0.0000 |
| 19.58 to 20.43 | 0.0319 | 0.0063 | 0.0229 | 0.0000 | 0.0000 | 0.0027 | 0.0000 |
| 20.43 to 21.28 | 0.0010 | 0.0001 | 0.0008 | 0.0000 | 0.0000 | 0.0001 | 0.0000 |
| 21.28 to 22.13 | 0.0437 | 0.0003 | 0.0414 | 0.0000 | 0.0000 | 0.0021 | 0.0000 |
| 22.13 to 22.98 | 0.0472 | 0.0002 | 0.0450 | 0.0000 | 0.0000 | 0.0021 | 0.0000 |
| 22.98 to 23.84 | 0.0494 | 0.0002 | 0.0476 | 0.0000 | 0.0000 | 0.0016 | 0.0000 |
| 23.84 to 24.69 | 0.0410 | 0.0002 | 0.0393 | 0.0000 | 0.0000 | 0.0014 | 0.0000 |
| 24.69 to 25.54 | 0.0186 | 0.0001 | 0.0178 | 0.0000 | 0.0000 | 0.0007 | 0.0000 |

#### Heat capacity and entropy

With x = hν/kT, a mode adds k·x²eˣ/(eˣ − 1)² to the heat capacity, k[x/(eˣ − 1) − ln(1 − e⁻ˣ)] to the entropy, and hν/2 + kT ln(1 − e⁻ˣ) to the free energy. These are averaged over the mesh, and given per atom. The mean square frequency is 159.85 THz², which corresponds to a Debye temperature of (h/k)·√(5⟨ν²⟩/3) = 783 K.

| T (K) | Free energy (meV) | Energy (meV) | Entropy (k) | Cv (k) | Cv (J/(g K)) |
| --- | --- | --- | --- | --- | --- |
| 0 | 67.08 | 67.08 | 0.0000 | 0.0000 | 0.0000 |
| 30 | 66.96 | 67.34 | 0.1455 | 0.2734 | 0.0422 |
| 40 | 66.80 | 67.63 | 0.2414 | 0.3972 | 0.0613 |
| 50 | 66.55 | 68.02 | 0.3423 | 0.5094 | 0.0787 |
| 75 | 65.53 | 69.39 | 0.5972 | 0.7599 | 0.1174 |
| 100 | 63.98 | 71.28 | 0.8479 | 0.9929 | 0.1533 |
| 125 | 61.88 | 73.67 | 1.0936 | 1.2160 | 0.1878 |
| 150 | 59.27 | 76.51 | 1.3341 | 1.4257 | 0.2202 |
| 200 | 52.52 | 83.46 | 1.7958 | 1.7868 | 0.2760 |
| 250 | 43.84 | 91.79 | 2.2257 | 2.0634 | 0.3187 |
| 300 | 33.39 | 101.14 | 2.6209 | 2.2678 | 0.3502 |
| 350 | 21.30 | 111.25 | 2.9824 | 2.4179 | 0.3734 |
| 400 | 7.73 | 121.92 | 3.3129 | 2.5293 | 0.3906 |
| 450 | −7.21 | 133.01 | 3.6159 | 2.6132 | 0.4036 |
| 500 | −23.39 | 144.41 | 3.8947 | 2.6774 | 0.4135 |
| 600 | −59.15 | 167.90 | 4.3914 | 2.7670 | 0.4273 |
| 700 | −98.89 | 192.01 | 4.8225 | 2.8245 | 0.4362 |
| 800 | −142.12 | 216.53 | 5.2024 | 2.8634 | 0.4422 |
| 900 | −188.43 | 241.33 | 5.5413 | 2.8908 | 0.4465 |
| 1000 | −237.52 | 266.33 | 5.8470 | 2.9108 | 0.4495 |

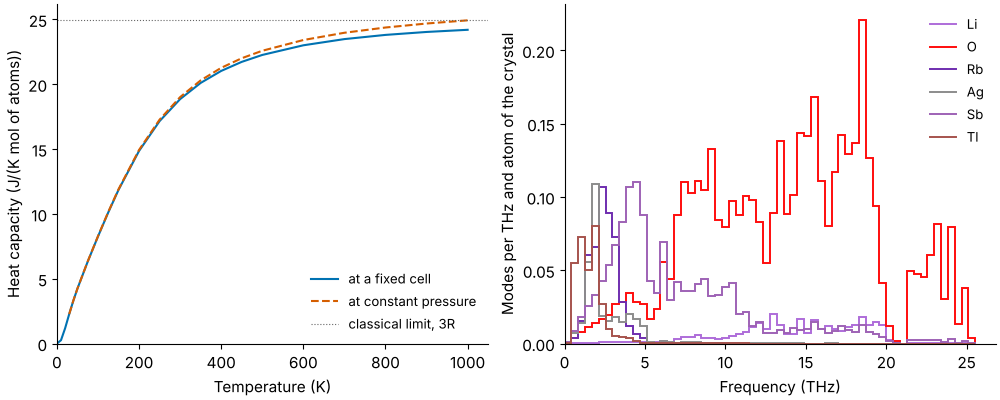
The lattice's heat capacity in S6 (left), and the density of the phonons from which it comes, divided among the elements by their shares of each mode's kinetic energy (right).

#### Stiffness

The cell was strained by ±0.6% in each of the six Voigt directions, with shears as engineering strains, and its atoms were relaxed each time. x, y and z are the Cartesian axes in which the conventional cell's unit vectors are a = (1.000, −0.003, 0.002), b = (0.425, 0.905, −0.001), c = (0.158, −0.013, 0.987). Stresses are in GPa, and positive in tension.

| Strain | xx | yy | zz | yz | xz | xy | Energy (meV/atom) | Largest shift (Å) |
| --- | --- | --- | --- | --- | --- | --- | --- | --- |
| +xx | 0.515 | 0.358 | 0.399 | −0.032 | −0.129 | 0.068 | 0.140 | 0.025 |
| −xx | −0.535 | −0.371 | −0.415 | 0.031 | 0.130 | −0.063 | 0.144 | 0.025 |
| +yy | 0.356 | 1.388 | 0.194 | 0.093 | 0.018 | 0.477 | 0.375 | 0.015 |
| −yy | −0.373 | −1.417 | −0.200 | −0.094 | −0.019 | −0.495 | 0.381 | 0.017 |
| +zz | 0.395 | 0.191 | 0.951 | 0.068 | −0.194 | −0.113 | 0.258 | 0.034 |
| −zz | −0.418 | −0.203 | −0.982 | −0.069 | 0.196 | 0.116 | 0.264 | 0.034 |
| +yz | −0.032 | 0.094 | 0.067 | 0.249 | −0.028 | −0.099 | 0.067 | 0.009 |
| −yz | 0.032 | −0.092 | −0.069 | −0.246 | 0.025 | 0.099 | 0.067 | 0.009 |
| +xz | −0.129 | 0.017 | −0.197 | −0.027 | 0.281 | 0.015 | 0.076 | 0.017 |
| −xz | 0.130 | −0.020 | 0.193 | 0.026 | −0.281 | −0.014 | 0.076 | 0.018 |
| +xy | 0.065 | 0.483 | −0.115 | −0.100 | 0.014 | 0.366 | 0.099 | 0.019 |
| −xy | −0.066 | −0.489 | 0.114 | 0.098 | −0.014 | −0.366 | 0.099 | 0.017 |

Each column of the stiffness is the difference between two such stresses over 0.012. So C₁₁ = (0.515 − (−0.535))/0.012 = 87.5 GPa. Making the matrix symmetric and giving it the relaxed structure's symmetry changes no entry by more than 0.1 GPa.

| C (GPa) | xx | yy | zz | yz | xz | xy |
| --- | --- | --- | --- | --- | --- | --- |
| xx | 87.5 | 60.8 | 67.8 | −5.3 | −21.6 | 10.9 |
| yy | 60.8 | 233.7 | 32.8 | 15.6 | 3.1 | 81.0 |
| zz | 67.8 | 32.8 | 161.1 | 11.4 | −32.5 | −19.1 |
| yz | −5.3 | 15.6 | 11.4 | 41.3 | −4.4 | −16.5 |
| xz | −21.6 | 3.1 | −32.5 | −4.4 | 46.8 | 2.4 |
| xy | 10.9 | 81.0 | −19.1 | −16.5 | 2.4 | 61.0 |

Its least eigenvalue is 8.0 GPa, so it resists every strain. Its inverse is the compliance S, and one over the sum of S's upper left nine entries is the static bulk modulus under even pressure, 64.1 GPa.

#### Grüneisen parameters

The force constants were calculated again in each of the twelve strained cells. A mode with eigenvector e and angular frequency ω then has γᵢ = −⟨e|∂D/∂εᵢ|e⟩/(2ω²) = −∂ln ω/∂εᵢ, where D is the dynamical matrix, and its volume parameter is the mean of γ along x, y and z. The optical modes at Γ are these. Modes within 0.005 THz share their mean. No separate long-range electric term is added to the phonons, so the splitting of longitudinal from transverse optical modes is missing at Γ and rough near it.

| Mode | THz | Mostly | γ xx | γ yy | γ zz | γ volume |
| --- | --- | --- | --- | --- | --- | --- |
| 4 | 0.64 | Tl 82% | 15.93 | 6.67 | −3.26 | 6.45 |
| 5 | 1.01 | Tl 69% | −0.56 | 3.77 | 3.99 | 2.40 |
| 6 | 1.17 | Tl 67% | 2.57 | 0.82 | 3.26 | 2.22 |
| 7 | 1.40 | Ag 36% | 0.31 | 0.31 | −1.26 | −0.22 |
| 8 | 1.52 | Rb 62% | 3.42 | 1.68 | 2.22 | 2.44 |
| 9 | 1.60 | Ag 41% | 1.61 | 1.39 | 3.21 | 2.07 |
| 10 | 1.68 | Ag 40% | 2.37 | 1.59 | 3.07 | 2.34 |
| 11 | 1.86 | Ag 67% | 1.09 | 2.21 | 1.11 | 1.47 |
| 12 | 1.89 | Tl 51% | 1.32 | 1.13 | 1.57 | 1.34 |
| 13 | 1.91 | Tl 41% | 1.59 | 1.56 | 2.91 | 2.02 |
| 14 | 2.00 | Ag 64% | 2.29 | 2.48 | 2.70 | 2.49 |
| 15 | 2.11 | Tl 43% | 1.58 | 1.46 | 3.40 | 2.15 |
| 16 | 2.20 | Rb 72% | 2.95 | 1.48 | 1.63 | 2.02 |
| 17 | 2.42 | Rb 33% | 0.90 | 0.68 | −0.26 | 0.44 |
| 18 | 2.46 | Rb 60% | 1.25 | 1.64 | 2.71 | 1.87 |
| 19 | 2.55 | Sb 58% | 0.35 | 0.27 | 0.11 | 0.24 |
| 20 | 2.60 | Rb 64% | 1.59 | 1.41 | 1.47 | 1.49 |
| 21 | 2.65 | Sb 66% | 0.45 | −0.15 | −0.12 | 0.06 |
| 22 | 2.86 | Rb 80% | 3.07 | 2.75 | 2.00 | 2.61 |
| 23 | 2.98 | Rb 37% | 1.84 | 1.35 | 1.33 | 1.51 |
| 24 | 3.07 | Rb 46% | 1.65 | 0.71 | 2.52 | 1.62 |
| 25 | 3.19 | Rb 74% | 0.47 | 1.50 | 3.33 | 1.76 |
| 26 | 3.39 | Rb 42% | 2.21 | 0.51 | 1.72 | 1.48 |
| 27 | 3.54 | Sb 50% | 0.51 | 0.06 | 1.71 | 0.76 |
| 28 | 3.69 | Sb 50% | 1.07 | 0.67 | 3.26 | 1.67 |
| 29 | 3.75 | Sb 46% | 0.94 | 0.14 | 2.66 | 1.25 |
| 30 | 3.85 | Sb 74% | 0.28 | −0.26 | 0.81 | 0.28 |
| 31 | 3.92 | Sb 74% | 0.27 | −0.31 | 1.09 | 0.35 |
| 32 | 4.05 | Sb 56% | 0.47 | 0.14 | 1.51 | 0.71 |
| 33 | 4.26 | Sb 73% | 0.51 | 0.05 | 1.02 | 0.53 |
| 34 | 4.51 | Sb 39% | 1.18 | 0.66 | 1.58 | 1.14 |
| 35 | 4.60 | Sb 85% | 0.05 | 0.07 | 0.13 | 0.08 |
| 36 | 4.89 | Sb 72% | 0.34 | 0.27 | 0.53 | 0.38 |
| 37 | 4.94 | Sb 56% | 0.51 | 0.60 | 0.41 | 0.51 |
| 38 | 5.27 | Sb 73% | 0.51 | −0.34 | 0.71 | 0.29 |
| 39 | 5.47 | Sb 64% | 0.21 | 0.04 | 0.31 | 0.19 |
| 40 | 6.16 | O 59% | 0.31 | 0.69 | 0.08 | 0.36 |
| 41 | 6.29 | O 61% | 0.36 | 0.99 | 0.67 | 0.67 |
| 42 | 6.36 | Sb 58% | 0.79 | 0.73 | 1.12 | 0.88 |
| 43 | 6.90 | O 75% | 0.19 | 0.75 | −0.07 | 0.29 |
| 44 | 7.06 | O 85% | 0.16 | 0.43 | 0.16 | 0.25 |
| 45 | 7.28 | O 73% | 0.24 | 0.58 | 0.46 | 0.43 |
| 46 | 7.35 | O 71% | 0.32 | 1.01 | 0.18 | 0.50 |
| 47 | 7.48 | O 71% | 0.41 | 1.14 | 0.17 | 0.57 |
| 48 | 7.55 | O 65% | 0.12 | 0.74 | 0.37 | 0.41 |
| 49 | 7.58 | O 71% | 0.23 | 1.00 | 0.32 | 0.52 |
| 50 | 7.63 | O 60% | 0.23 | 1.28 | −0.03 | 0.49 |
| 51 | 7.87 | O 90% | 0.52 | 0.19 | 0.84 | 0.52 |
| 52 | 7.91 | O 67% | 0.59 | 0.75 | 0.79 | 0.71 |
| 53 | 8.09 | O 61% | 0.89 | 0.52 | 1.90 | 1.10 |
| 54 | 8.36 | O 65% | 0.61 | 0.42 | 1.00 | 0.68 |
| 55 | 8.66 | O 73% | 0.27 | 0.76 | 0.77 | 0.60 |
| 56 | 8.71 | O 78% | 0.76 | 0.55 | 1.32 | 0.87 |
| 57 | 8.83 | O 58% | 0.60 | 0.74 | 0.52 | 0.62 |
| 58 | 8.88 | O 55% | 0.45 | 0.67 | 0.67 | 0.60 |
| 59 | 9.08 | O 68% | 0.40 | 0.38 | 0.83 | 0.54 |
| 60 | 9.11 | O 75% | 0.49 | 0.57 | 0.60 | 0.55 |
| 61 | 9.24 | Sb 55% | 0.20 | 1.11 | 0.20 | 0.50 |
| 62 | 9.32 | Sb 57% | 0.40 | 0.98 | 0.39 | 0.59 |
| 63 | 9.47 | O 68% | 0.70 | 0.52 | 0.71 | 0.64 |
| 64 | 9.59 | O 61% | 0.32 | 0.77 | 0.39 | 0.49 |
| 65 | 9.73 | O 64% | 0.52 | 0.78 | 0.09 | 0.46 |
| 66 | 10.00 | O 69% | 0.47 | 0.65 | 1.00 | 0.71 |
| 67 | 10.23 | O 74% | 0.56 | 0.67 | 0.85 | 0.69 |
| 68 | 10.28 | O 77% | 0.55 | 0.84 | 0.81 | 0.73 |
| 69 | 10.42 | O 78% | 0.66 | 0.68 | 1.03 | 0.79 |
| 70 | 10.87 | O 86% | 0.51 | 0.90 | 1.20 | 0.87 |
| 71 | 11.05 | O 79% | 0.60 | 0.64 | 1.07 | 0.77 |
| 72 | 11.23 | O 70% | 0.60 | 0.88 | 1.03 | 0.84 |
| 73 | 11.49 | O 66% | 0.45 | 0.64 | 0.25 | 0.45 |
| 74 | 11.66 | O 84% | 0.71 | 0.75 | 1.02 | 0.83 |
| 75 | 11.80 | O 86% | 0.42 | 0.70 | 0.76 | 0.63 |
| 76 | 11.91 | O 85% | 0.64 | 0.84 | 1.14 | 0.87 |
| 77 | 11.94 | O 79% | 0.61 | 0.65 | 0.82 | 0.69 |
| 78 | 12.17 | O 82% | 0.68 | 0.93 | 1.37 | 0.99 |
| 79 | 12.46 | O 60% | 0.55 | 0.47 | 0.66 | 0.56 |
| 80 | 12.95 | O 88% | 0.64 | 0.97 | 0.90 | 0.84 |
| 81 | 13.12 | O 94% | 0.84 | 1.60 | 1.03 | 1.16 |
| 82 | 13.14 | O 68% | 0.63 | 0.69 | 0.38 | 0.57 |
| 83 | 13.26 | O 94% | 0.79 | 1.78 | 0.44 | 1.00 |
| 84 | 13.38 | O 84% | 0.56 | 0.70 | 0.60 | 0.62 |
| 85 | 13.47 | O 97% | 0.63 | 2.06 | 0.45 | 1.05 |
| 86 | 13.74 | O 76% | 0.66 | 0.73 | 0.97 | 0.79 |
| 87 | 13.76 | O 84% | 0.65 | 1.01 | 0.95 | 0.87 |
| 88 | 14.16 | O 77% | 0.61 | 0.74 | 0.62 | 0.66 |
| 89 | 14.46 | O 93% | 0.77 | 1.89 | 0.77 | 1.14 |
| 90 | 14.54 | O 74% | 0.80 | 1.35 | 0.62 | 0.92 |
| 91 | 14.67 | O 86% | 0.89 | 1.70 | 0.66 | 1.08 |
| 92 | 15.00 | O 91% | 0.66 | 1.84 | 0.39 | 0.96 |
| 93 | 15.03 | O 79% | 0.71 | 1.76 | 0.11 | 0.86 |
| 94 | 15.14 | O 85% | 0.69 | 1.86 | 0.19 | 0.91 |
| 95 | 15.32 | O 90% | 0.68 | 1.83 | 0.58 | 1.03 |
| 96 | 15.38 | O 89% | 0.72 | 1.82 | 0.37 | 0.97 |
| 97 | 15.48 | O 72% | 0.20 | 1.42 | −0.07 | 0.51 |
| 98 | 15.50 | O 85% | 0.58 | 1.76 | 0.37 | 0.90 |
| 99 | 15.71 | O 80% | 0.54 | 1.57 | 0.32 | 0.81 |
| 100 | 15.83 | O 90% | 0.70 | 1.88 | 0.45 | 1.01 |
| 101 | 15.91 | O 89% | 0.43 | 1.57 | 0.27 | 0.76 |
| 102 | 16.08 | O 93% | 0.68 | 1.62 | 0.36 | 0.89 |
| 103 | 16.39 | O 54% | 1.29 | 0.94 | 0.52 | 0.92 |
| 104 | 16.64 | O 93% | 0.63 | 1.72 | 0.51 | 0.95 |
| 105 | 16.92 | O 88% | 0.74 | 1.42 | 0.44 | 0.86 |
| 106 | 17.00 | O 91% | 0.50 | 1.57 | 0.19 | 0.75 |
| 107 | 17.18 | O 96% | 0.61 | 1.69 | 0.28 | 0.86 |
| 108 | 17.29 | O 97% | 0.55 | 1.59 | 0.39 | 0.84 |
| 109 | 17.35 | O 82% | 0.69 | 1.34 | 0.33 | 0.78 |
| 110 | 17.43 | O 94% | 0.52 | 1.53 | 0.39 | 0.81 |
| 111 | 17.53 | O 84% | 0.54 | 1.26 | 0.36 | 0.72 |
| 112 | 17.69 | O 81% | 0.51 | 1.32 | 0.51 | 0.78 |
| 113 | 17.83 | O 85% | 0.59 | 1.09 | 0.26 | 0.64 |
| 114 | 18.11 | O 82% | 0.64 | 1.16 | 0.31 | 0.70 |
| 115 | 18.21 | O 94% | 0.44 | 0.87 | 0.32 | 0.54 |
| 116 | 18.33 | O 94% | 0.41 | 0.89 | 0.35 | 0.55 |
| 117 | 18.40 | O 85% | 0.54 | 1.03 | 0.56 | 0.71 |
| 118 | 18.56 | O 92% | 0.46 | 1.07 | 0.37 | 0.63 |
| 119 | 18.60 | O 86% | 0.52 | 1.09 | 0.08 | 0.56 |
| 120 | 18.66 | O 82% | 0.60 | 0.91 | 0.25 | 0.59 |
| 121 | 18.75 | O 89% | 0.50 | 1.03 | 0.47 | 0.67 |
| 122 | 18.90 | O 78% | 0.60 | 0.79 | 0.23 | 0.54 |
| 123 | 19.18 | O 71% | 0.47 | 0.92 | 0.32 | 0.57 |
| 124 | 19.24 | O 85% | 0.62 | 0.85 | 0.33 | 0.60 |
| 125 | 19.34 | O 89% | 0.48 | 1.07 | 0.34 | 0.63 |
| 126 | 19.59 | O 69% | 0.43 | 0.85 | 0.21 | 0.50 |
| 127 | 21.59 | O 95% | 0.73 | 0.39 | 1.31 | 0.81 |
| 128 | 21.70 | O 95% | 0.89 | 0.40 | 1.11 | 0.80 |
| 129 | 22.21 | O 95% | 0.85 | 0.55 | 1.86 | 1.09 |
| 130 | 22.69 | O 96% | 0.97 | 0.57 | 1.83 | 1.12 |
| 131 | 22.91 | O 95% | 0.98 | 0.50 | 1.98 | 1.15 |
| 132 | 23.38 | O 98% | 0.82 | 0.52 | 1.58 | 0.97 |
| 133 | 23.75 | O 97% | 0.81 | 0.40 | 1.57 | 0.93 |
| 134 | 24.00 | O 96% | 1.01 | 0.43 | 1.80 | 1.08 |
| 135 | 24.77 | O 97% | 0.86 | 0.48 | 1.65 | 0.99 |

Over the whole mesh, with the branches numbered by frequency at each wave vector:

| Branch | Range (THz) | Mean γ | Its standard deviation | Heat capacity at 300 K (k) | Mostly |
| --- | --- | --- | --- | --- | --- |
| 1 | 0.57i to 0.67 | 4.73 | 2.91 | 0.984 | Tl 76% |
| 2 | 0.42 to 0.93 | 2.29 | 1.24 | 0.999 | Tl 61% |
| 3 | 0.48 to 1.15 | 2.18 | 0.56 | 0.998 | Tl 59% |
| 4 | 0.69 to 1.37 | 1.68 | 0.48 | 0.997 | Tl 46% |
| 5 | 1.04 to 1.46 | 1.74 | 0.52 | 0.996 | Rb 40% |
| 6 | 1.18 to 1.60 | 1.82 | 0.59 | 0.995 | Rb 32% |
| 7 | 1.39 to 1.68 | 1.46 | 0.55 | 0.995 | Ag 33% |
| 8 | 1.52 to 1.77 | 1.70 | 0.52 | 0.994 | Ag 37% |
| 9 | 1.60 to 1.82 | 1.84 | 0.49 | 0.994 | Ag 38% |
| 10 | 1.69 to 1.89 | 2.00 | 0.47 | 0.993 | Ag 44% |
| 11 | 1.80 to 1.99 | 1.60 | 0.39 | 0.992 | Ag 43% |
| 12 | 1.87 to 2.07 | 1.71 | 0.43 | 0.992 | Ag 36% |
| 13 | 1.91 to 2.15 | 1.81 | 0.36 | 0.991 | Ag 29% |
| 14 | 1.98 to 2.25 | 1.93 | 0.31 | 0.991 | Rb 40% |
| 15 | 2.08 to 2.34 | 1.79 | 0.30 | 0.990 | Rb 40% |
| 16 | 2.17 to 2.48 | 1.81 | 0.31 | 0.989 | Rb 53% |
| 17 | 2.26 to 2.58 | 1.72 | 0.35 | 0.987 | Rb 52% |
| 18 | 2.37 to 2.76 | 1.68 | 0.32 | 0.986 | Rb 53% |
| 19 | 2.47 to 2.85 | 1.61 | 0.34 | 0.985 | Rb 52% |
| 20 | 2.59 to 2.94 | 1.63 | 0.38 | 0.984 | Rb 48% |
| 21 | 2.67 to 3.09 | 1.55 | 0.44 | 0.982 | Rb 44% |
| 22 | 2.76 to 3.18 | 1.45 | 0.37 | 0.981 | Rb 46% |
| 23 | 2.86 to 3.31 | 1.39 | 0.31 | 0.980 | Rb 41% |
| 24 | 2.99 to 3.45 | 1.25 | 0.32 | 0.978 | Sb 35% |
| 25 | 3.07 to 3.61 | 1.05 | 0.37 | 0.977 | Sb 42% |
| 26 | 3.25 to 3.81 | 0.87 | 0.43 | 0.975 | Sb 48% |
| 27 | 3.33 to 3.94 | 0.82 | 0.33 | 0.973 | Sb 51% |
| 28 | 3.45 to 4.04 | 0.75 | 0.35 | 0.971 | Sb 57% |
| 29 | 3.52 to 4.22 | 0.75 | 0.32 | 0.969 | Sb 58% |
| 30 | 3.71 to 4.31 | 0.82 | 0.27 | 0.967 | Sb 59% |
| 31 | 3.92 to 4.40 | 0.80 | 0.27 | 0.965 | Sb 61% |
| 32 | 4.04 to 4.58 | 0.67 | 0.27 | 0.962 | Sb 64% |
| 33 | 4.16 to 4.63 | 0.63 | 0.26 | 0.960 | Sb 67% |
| 34 | 4.34 to 4.76 | 0.59 | 0.23 | 0.957 | Sb 68% |
| 35 | 4.42 to 4.91 | 0.59 | 0.23 | 0.955 | Sb 65% |
| 36 | 4.61 to 4.98 | 0.60 | 0.31 | 0.952 | Sb 62% |
| 37 | 4.75 to 5.13 | 0.39 | 0.22 | 0.950 | Sb 72% |
| 38 | 4.90 to 5.61 | 0.43 | 0.13 | 0.944 | Sb 66% |
| 39 | 5.28 to 5.98 | 0.45 | 0.24 | 0.935 | Sb 61% |
| 40 | 5.36 to 6.16 | 0.58 | 0.14 | 0.929 | Sb 53% |
| 41 | 5.74 to 6.33 | 0.62 | 0.16 | 0.924 | Sb 53% |
| 42 | 5.96 to 6.45 | 0.57 | 0.13 | 0.920 | Sb 50% |
| 43 | 6.08 to 6.91 | 0.45 | 0.17 | 0.912 | O 54% |
| 44 | 6.33 to 7.13 | 0.47 | 0.17 | 0.908 | O 57% |
| 45 | 6.54 to 7.30 | 0.47 | 0.13 | 0.903 | O 67% |
| 46 | 6.78 to 7.38 | 0.41 | 0.14 | 0.898 | O 65% |
| 47 | 6.96 to 7.48 | 0.41 | 0.12 | 0.894 | O 63% |
| 48 | 7.26 to 7.58 | 0.50 | 0.11 | 0.890 | O 74% |
| 49 | 7.41 to 7.72 | 0.51 | 0.10 | 0.886 | O 75% |
| 50 | 7.60 to 7.87 | 0.51 | 0.10 | 0.882 | O 71% |
| 51 | 7.76 to 7.98 | 0.51 | 0.09 | 0.878 | O 72% |
| 52 | 7.89 to 8.16 | 0.63 | 0.12 | 0.873 | O 73% |
| 53 | 8.09 to 8.28 | 0.64 | 0.20 | 0.869 | O 69% |
| 54 | 8.19 to 8.49 | 0.60 | 0.14 | 0.865 | O 69% |
| 55 | 8.33 to 8.65 | 0.64 | 0.08 | 0.860 | O 70% |
| 56 | 8.47 to 8.74 | 0.62 | 0.12 | 0.856 | O 69% |
| 57 | 8.63 to 8.81 | 0.77 | 0.12 | 0.852 | O 65% |
| 58 | 8.69 to 9.02 | 0.59 | 0.13 | 0.847 | O 74% |
| 59 | 8.97 to 9.17 | 0.47 | 0.08 | 0.842 | O 78% |
| 60 | 9.08 to 9.27 | 0.51 | 0.09 | 0.839 | O 79% |
| 61 | 9.15 to 9.37 | 0.60 | 0.10 | 0.835 | O 77% |
| 62 | 9.35 to 9.55 | 0.60 | 0.09 | 0.829 | O 75% |
| 63 | 9.48 to 9.83 | 0.68 | 0.10 | 0.824 | O 64% |
| 64 | 9.58 to 9.95 | 0.66 | 0.11 | 0.818 | O 70% |
| 65 | 9.76 to 10.26 | 0.63 | 0.08 | 0.812 | O 61% |
| 66 | 10.00 to 10.32 | 0.65 | 0.12 | 0.806 | O 62% |
| 67 | 10.13 to 10.44 | 0.75 | 0.11 | 0.801 | O 68% |
| 68 | 10.30 to 10.62 | 0.79 | 0.08 | 0.796 | O 68% |
| 69 | 10.44 to 10.91 | 0.75 | 0.09 | 0.789 | O 74% |
| 70 | 10.70 to 11.06 | 0.70 | 0.10 | 0.781 | O 78% |
| 71 | 10.77 to 11.29 | 0.67 | 0.08 | 0.776 | O 76% |
| 72 | 11.08 to 11.42 | 0.69 | 0.11 | 0.770 | O 75% |
| 73 | 11.24 to 11.63 | 0.94 | 0.25 | 0.763 | O 80% |
| 74 | 11.35 to 11.70 | 0.84 | 0.11 | 0.758 | O 83% |
| 75 | 11.62 to 11.85 | 0.70 | 0.08 | 0.752 | O 83% |
| 76 | 11.80 to 12.03 | 0.61 | 0.09 | 0.745 | O 70% |
| 77 | 11.89 to 12.27 | 0.73 | 0.14 | 0.739 | O 76% |
| 78 | 12.14 to 12.47 | 0.77 | 0.08 | 0.731 | O 77% |
| 79 | 12.42 to 12.66 | 0.74 | 0.10 | 0.723 | O 76% |
| 80 | 12.88 to 13.02 | 0.67 | 0.09 | 0.708 | O 72% |
| 81 | 13.04 to 13.21 | 0.73 | 0.16 | 0.702 | O 78% |
| 82 | 13.09 to 13.38 | 0.80 | 0.11 | 0.697 | O 84% |
| 83 | 13.20 to 13.60 | 0.87 | 0.13 | 0.692 | O 85% |
| 84 | 13.31 to 13.73 | 0.97 | 0.11 | 0.687 | O 88% |
| 85 | 13.44 to 13.88 | 0.97 | 0.07 | 0.682 | O 90% |
| 86 | 13.56 to 14.12 | 0.85 | 0.13 | 0.675 | O 83% |
| 87 | 13.82 to 14.29 | 0.94 | 0.07 | 0.667 | O 87% |
| 88 | 14.10 to 14.53 | 0.89 | 0.14 | 0.657 | O 84% |
| 89 | 14.39 to 14.57 | 0.96 | 0.12 | 0.652 | O 85% |
| 90 | 14.46 to 14.67 | 0.90 | 0.10 | 0.648 | O 80% |
| 91 | 14.60 to 14.87 | 0.99 | 0.07 | 0.642 | O 88% |
| 92 | 14.69 to 15.05 | 0.91 | 0.06 | 0.637 | O 86% |
| 93 | 14.81 to 15.16 | 0.93 | 0.06 | 0.633 | O 88% |
| 94 | 15.00 to 15.27 | 1.02 | 0.09 | 0.627 | O 91% |
| 95 | 15.11 to 15.39 | 0.99 | 0.10 | 0.622 | O 88% |
| 96 | 15.30 to 15.49 | 0.97 | 0.07 | 0.618 | O 88% |
| 97 | 15.40 to 15.62 | 0.82 | 0.15 | 0.613 | O 84% |
| 98 | 15.50 to 15.70 | 0.73 | 0.16 | 0.609 | O 81% |
| 99 | 15.63 to 15.83 | 0.89 | 0.12 | 0.605 | O 86% |
| 100 | 15.76 to 16.04 | 0.92 | 0.07 | 0.599 | O 83% |
| 101 | 15.89 to 16.25 | 0.87 | 0.06 | 0.593 | O 84% |
| 102 | 16.04 to 16.47 | 0.86 | 0.08 | 0.586 | O 85% |
| 103 | 16.24 to 16.66 | 0.84 | 0.05 | 0.578 | O 76% |
| 104 | 16.49 to 16.90 | 0.86 | 0.08 | 0.571 | O 86% |
| 105 | 16.70 to 17.00 | 0.83 | 0.06 | 0.564 | O 86% |
| 106 | 16.83 to 17.17 | 0.79 | 0.04 | 0.559 | O 86% |
| 107 | 17.00 to 17.38 | 0.81 | 0.05 | 0.553 | O 87% |
| 108 | 17.14 to 17.50 | 0.82 | 0.07 | 0.548 | O 87% |
| 109 | 17.22 to 17.62 | 0.85 | 0.07 | 0.544 | O 89% |
| 110 | 17.32 to 17.79 | 0.82 | 0.04 | 0.539 | O 88% |
| 111 | 17.46 to 17.94 | 0.80 | 0.05 | 0.534 | O 87% |
| 112 | 17.53 to 18.05 | 0.73 | 0.06 | 0.529 | O 84% |
| 113 | 17.84 to 18.20 | 0.67 | 0.08 | 0.521 | O 84% |
| 114 | 18.06 to 18.29 | 0.61 | 0.05 | 0.517 | O 89% |
| 115 | 18.16 to 18.38 | 0.60 | 0.06 | 0.512 | O 91% |
| 116 | 18.31 to 18.48 | 0.57 | 0.04 | 0.508 | O 90% |
| 117 | 18.41 to 18.60 | 0.57 | 0.03 | 0.504 | O 89% |
| 118 | 18.51 to 18.64 | 0.56 | 0.03 | 0.502 | O 87% |
| 119 | 18.57 to 18.74 | 0.58 | 0.03 | 0.500 | O 85% |
| 120 | 18.64 to 18.82 | 0.61 | 0.03 | 0.497 | O 86% |
| 121 | 18.75 to 18.93 | 0.63 | 0.03 | 0.494 | O 86% |
| 122 | 18.85 to 19.16 | 0.64 | 0.04 | 0.489 | O 85% |
| 123 | 19.04 to 19.26 | 0.59 | 0.06 | 0.482 | O 85% |
| 124 | 19.23 to 19.59 | 0.54 | 0.05 | 0.476 | O 85% |
| 125 | 19.34 to 19.87 | 0.59 | 0.06 | 0.468 | O 72% |
| 126 | 19.58 to 20.85 | 0.59 | 0.08 | 0.455 | O 71% |
| 127 | 21.28 to 21.61 | 0.85 | 0.05 | 0.407 | O 95% |
| 128 | 21.72 to 22.18 | 0.85 | 0.06 | 0.393 | O 94% |
| 129 | 22.21 to 22.72 | 1.11 | 0.05 | 0.375 | O 95% |
| 130 | 22.49 to 22.96 | 1.04 | 0.10 | 0.368 | O 95% |
| 131 | 22.92 to 23.31 | 0.98 | 0.08 | 0.357 | O 96% |
| 132 | 23.29 to 23.55 | 1.04 | 0.03 | 0.348 | O 96% |
| 133 | 23.72 to 24.08 | 0.99 | 0.08 | 0.335 | O 96% |
| 134 | 23.99 to 24.55 | 1.05 | 0.08 | 0.327 | O 96% |
| 135 | 24.60 to 25.54 | 0.99 | 0.01 | 0.308 | O 96% |

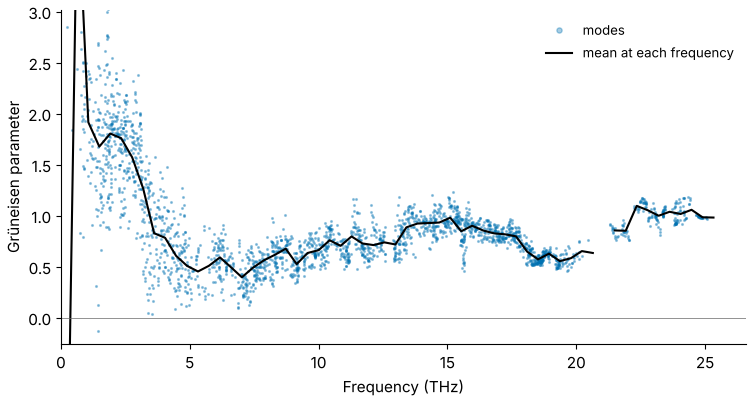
The volume Grüneisen parameters of 2,500 modes of S6 picked at random from the mesh, of which 21 lie outside the plot. A positive one softens as the crystal swells. Modes with a negative one hold 0.1% of the heat capacity at 300 K.

#### Expansion to first order

Warming at a fixed cell builds up a thermal pressure, positive in compression, whose slope with temperature is Σ c·γᵢ/V over the modes, where c is a mode's heat capacity. Letting the cell yield turns that into α = S·Σ c·γ/V. At 300 K, Cv = 2.2678 k per atom and V = 14.400 Å³ per atom, so Cv/V = 2.1742 MPa/K.

| Direction | γ, weighted by heat capacity | Thermal pressure's slope (MPa/K) | α (10⁻⁶/K) |
| --- | --- | --- | --- |
| xx | 0.957 | 2.080 | 19.97 |
| yy | 1.024 | 2.227 | 4.59 |
| zz | 0.944 | 2.053 | 4.47 |
| yz | 0.090 | 0.195 | 3.84 |
| xz | −0.083 | −0.179 | 8.74 |
| xy | 0.111 | 0.242 | −3.60 |

The first three add up to a volume coefficient of 29.0×10⁻⁶/K, and the shears are engineering strains. The tensor's principal values are 1.5, 6.3, 21.2×10⁻⁶/K. Zero-point motion alone swells the static cell by 0.62% in volume. The heat capacity at constant pressure adds T·V·α·C·α, which is 0.0185 k per atom at 300 K.

| T (K) | γ = αBV/Cv | α along a (10⁻⁶/K) | along b | along c | α volume | Volume over the static one (%) | Cp (J/(K mol of atoms)) |
| --- | --- | --- | --- | --- | --- | --- | --- |
| 30 | 2.307 | 10.77 | 0.82 | −0.58 | 9.43 | 0.629 | 2.275 |
| 40 | 2.076 | 12.52 | 1.01 | 0.40 | 12.33 | 0.640 | 3.306 |
| 50 | 1.897 | 13.64 | 1.17 | 1.21 | 14.45 | 0.654 | 4.242 |
| 75 | 1.563 | 15.15 | 1.57 | 2.56 | 17.75 | 0.694 | 6.332 |
| 100 | 1.337 | 16.00 | 2.05 | 3.41 | 19.84 | 0.741 | 8.279 |
| 125 | 1.184 | 16.68 | 2.63 | 4.03 | 21.52 | 0.793 | 10.145 |
| 150 | 1.080 | 17.31 | 3.24 | 4.51 | 23.01 | 0.849 | 11.900 |
| 200 | 0.957 | 18.43 | 4.39 | 5.25 | 25.56 | 0.970 | 14.934 |
| 250 | 0.893 | 19.33 | 5.30 | 5.79 | 27.54 | 1.103 | 17.270 |
| 300 | 0.856 | 20.00 | 5.97 | 6.19 | 29.03 | 1.245 | 19.009 |
| 350 | 0.834 | 20.50 | 6.46 | 6.48 | 30.14 | 1.393 | 20.300 |
| 400 | 0.819 | 20.88 | 6.82 | 6.71 | 30.96 | 1.546 | 21.268 |
| 450 | 0.809 | 21.16 | 7.09 | 6.88 | 31.59 | 1.702 | 22.008 |
| 500 | 0.801 | 21.38 | 7.30 | 7.01 | 32.08 | 1.862 | 22.584 |
| 600 | 0.792 | 21.68 | 7.58 | 7.20 | 32.75 | 2.186 | 23.413 |
| 700 | 0.786 | 21.88 | 7.77 | 7.32 | 33.19 | 2.516 | 23.973 |
| 800 | 0.782 | 22.01 | 7.89 | 7.41 | 33.49 | 2.849 | 24.378 |
| 900 | 0.780 | 22.10 | 7.97 | 7.47 | 33.70 | 3.185 | 24.686 |
| 1000 | 0.778 | 22.17 | 8.04 | 7.51 | 33.85 | 3.523 | 24.932 |

Under 30 K the mesh is too coarse for the few modes that count.

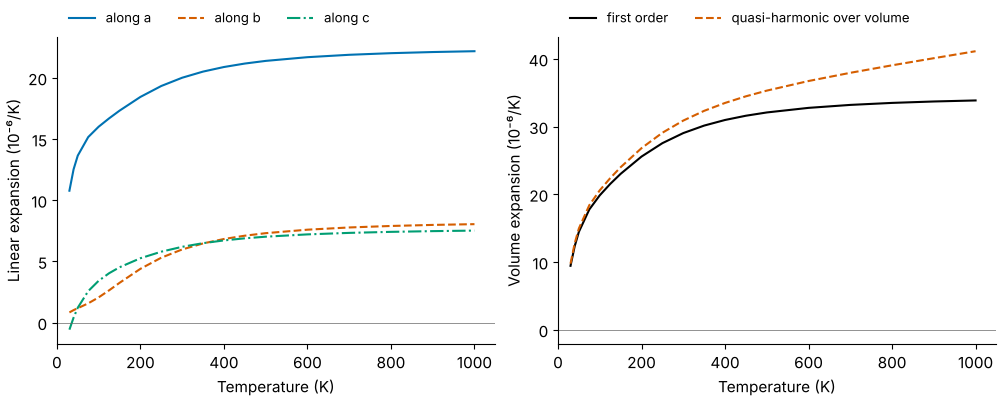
The coefficients of thermal expansion of S6, along the conventional cell's axes to first order (left) and of its volume (right). The quasi-harmonic curve ends where its least free energy leaves the volumes in the fit, or at 1,000 K.

#### The quasi-harmonic approximation over volume

At each of these volumes the cell's shape and the atoms were relaxed in the static potential, and the phonons were calculated again. Energies are in meV per atom, the static one being measured from the static minimum.

| Change (%) | Volume (Å³/atom) | Static energy | Static pressure (GPa) | Lowest mode (THz) | Mean (THz) | Phonons' free energy at 0 K | 300 K | 600 K | 900 K | In the fit |
| --- | --- | --- | --- | --- | --- | --- | --- | --- | --- | --- |
| −3.5 | 13.896 | 3.81 | 2.499 | 0.59i | 11.019 | 68.36 | 35.90 | −54.76 | −182.04 | yes |
| −2.0 | 14.112 | 1.21 | 1.372 | 0.59i | 10.932 | 67.82 | 34.83 | −56.62 | −184.75 | yes |
| −1.0 | 14.256 | 0.30 | 0.664 | 0.57i | 10.872 | 67.45 | 34.11 | −57.89 | −186.61 | yes |
| 0.0 | 14.400 | 0.00 | 0.000 | 0.57i | 10.814 | 67.08 | 33.39 | −59.15 | −188.43 | yes |
| 1.0 | 14.544 | 0.28 | −0.619 | 0.56i | 10.757 | 66.73 | 32.68 | −60.39 | −190.25 | yes |
| 2.0 | 14.688 | 1.10 | −1.192 | 0.57i | 10.703 | 66.40 | 31.99 | −61.61 | −192.02 | yes |
| 3.5 | 14.905 | 3.24 | −1.971 | 0.56i | 10.626 | 65.92 | 30.97 | −63.40 | −194.64 | yes |
| 5.0 | 15.121 | 6.37 | −2.650 | 0.55i | 10.552 | 65.46 | 29.93 | −65.26 | −197.36 | yes |
| 7.0 | 15.409 | 11.40 | −2.852 | 0.49i | 10.550 | 65.45 | 30.62 | −63.82 | −195.18 | no |
| 9.5 | 15.769 | 18.18 | −3.193 | 0.41i | 10.516 | 65.23 | 30.41 | −64.13 | −195.59 | no |

Modes that are imaginary or under 0.1 THz are left out of the sums, and take their entropy with them. So the fit uses the longest run of volumes round the static one in which a real lowest mode keeps a third of its frequency, the share that is left out changes by under 0.05%, the cell relaxed, and the results lie on smooth curves.

The static energy is fitted by a third-order Birch–Murnaghan curve, which gives the calculated pressures within 0.03 GPa, and the phonons' free energy by a parabola, which misses it at 300 K by at most 0.016 meV per atom. Their sum F is least at the equilibrium volume. There B = V·∂²F/∂V², α = (∂s/∂V)/B with s the entropy, and Cp = Cv + T·V·B·α².

| T (K) | Volume (Å³/atom) | B (GPa) | α volume (10⁻⁶/K) | The same to first order | Cp (J/(K mol of atoms)) |
| --- | --- | --- | --- | --- | --- |
| 0 | 14.4886 | 62.3 | 0.0 | 0.0 | 0.000 |
| 50 | 14.4941 | 62.1 | 14.9 | 14.4 | 4.273 |
| 75 | 14.5002 | 61.8 | 18.4 | 17.8 | 6.360 |
| 100 | 14.5073 | 61.6 | 20.6 | 19.8 | 8.308 |
| 125 | 14.5149 | 61.4 | 22.4 | 21.5 | 10.178 |
| 150 | 14.5235 | 61.1 | 24.0 | 23.0 | 11.939 |
| 200 | 14.5418 | 60.6 | 26.8 | 25.6 | 14.981 |
| 250 | 14.5623 | 60.0 | 29.1 | 27.5 | 17.320 |
| 300 | 14.5841 | 59.5 | 30.9 | 29.0 | 19.057 |
| 350 | 14.6073 | 58.9 | 32.3 | 30.1 | 20.344 |
| 400 | 14.6312 | 58.3 | 33.5 | 31.0 | 21.309 |
| 450 | 14.6563 | 57.7 | 34.5 | 31.6 | 22.046 |
| 500 | 14.6817 | 57.1 | 35.3 | 32.1 | 22.620 |
| 600 | 14.7346 | 55.9 | 36.7 | 32.8 | 23.446 |
| 700 | 14.7897 | 54.7 | 37.9 | 33.2 | 24.010 |
| 800 | 14.8469 | 53.4 | 39.0 | 33.5 | 24.421 |
| 900 | 14.9057 | 52.2 | 40.1 | 33.7 | 24.741 |
| 1000 | 14.9663 | 50.9 | 41.1 | 33.8 | 25.003 |

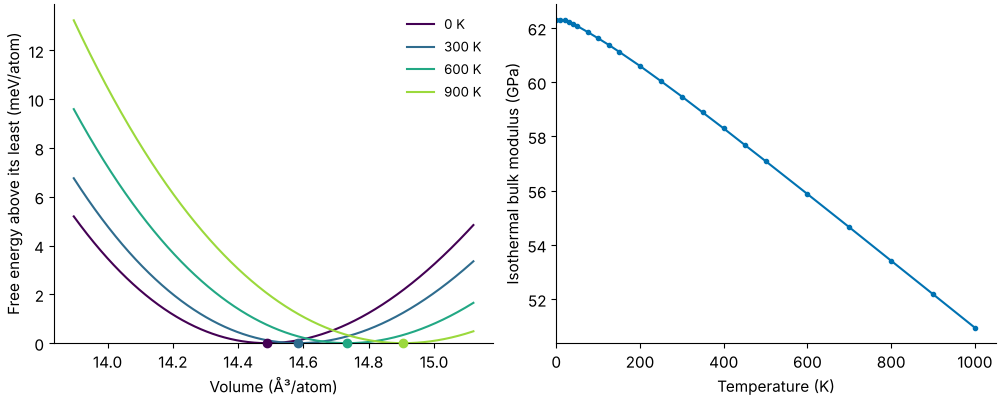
The fitted quasi-harmonic free energy of S6 against volume, each curve measured from its own lowest value, with a dot on each minimum that lies inside the range (left). The bulk modulus is the curvature at the minimum (right).

#### Error bars

The first-order calculation was repeated with a supercell of 1350 atoms, a mesh of 6×6×4 and strains of ±1.0%. Its lowest mode is 0.33 THz. At 300 K the two runs give the following.

| Run | α along a (10⁻⁶/K) | along b | along c | α volume | γ = αBV/Cv | Static B (GPa) | Cp (J/(K mol of atoms)) | Entropy (J/(K mol of atoms)) |
| --- | --- | --- | --- | --- | --- | --- | --- | --- |
| Main | 20.00 | 5.97 | 6.19 | 29.03 | 0.86 | 64.13 | 19.01 | 21.79 |
| Repeated | 19.75 | 5.77 | 7.91 | 29.11 | 0.86 | 64.11 | 19.02 | 21.80 |

The fit over volume was repeated without an outer volume.

| Fit | B (GPa) | α volume (10⁻⁶/K) |
| --- | --- | --- |
| All volumes | 59.47 | 30.88 |
| Without the smallest | 59.78 | 30.72 |
| Without the largest | 60.02 | 30.35 |

| Value | Source | Arithmetic | Change |
| --- | --- | --- | --- |
| Volume expansion, first order (10⁻⁶/K) | supercell, mesh and strain | 29.11 − 29.03 | 0.08 |
| Volume expansion, first order (10⁻⁶/K) | the two theories | 30.88 − 29.03 | 1.85 |
| Volume expansion, quasi-harmonic over volume (10⁻⁶/K) | the two theories | 29.03 − 30.88 | −1.85 |
| Volume expansion, quasi-harmonic over volume (10⁻⁶/K) | the fit's range | 30.35 − 30.88 | −0.53 |
| Grüneisen parameter, αBV/Cv | supercell, mesh and strain | 0.86 − 0.86 | 0.00 |
| Grüneisen parameter, αBV/Cv | the two theories | 1.85 × 0.0295, which is BV/Cv in 10⁶ K | 0.05 |
| Cp (J/(K mol of atoms)) | supercell, mesh and strain | 19.02 − 19.01 | 0.01 |
| Cp (J/(K mol of atoms)) | the expansion's bar | 2 × 1.85/29.03 × 0.15, which is Cp − Cv | 0.02 |
| Vibrational entropy (J/(K mol of atoms)) | supercell, mesh and strain | 21.80 − 21.79 | 0.01 |
| Static bulk modulus (GPa) | supercell, mesh and strain | 64.11 − 64.13 | −0.02 |
| Bulk modulus, quasi-harmonic over volume (GPa) | the fit's range | 60.02 − 59.47 | 0.55 |

A value's bar is the root of the sum of the squares of its changes, and at least one in the last place that is printed.

### The polymorph's values

| At 300 K | Value | Error bar | The bar covers |
| --- | --- | --- | --- |
| Volume expansion, first order (10⁻⁶/K) | 29.0 | ±1.9 | supercell, mesh and strain; the two theories |
| Volume expansion, quasi-harmonic over volume (10⁻⁶/K) | 30.9 | ±1.9 | the two theories; the fit's range |
| Grüneisen parameter, αBV/Cv | 0.86 | ±0.05 | supercell, mesh and strain; the two theories |
| Cp (J/(K mol of atoms)) | 19.01 | ±0.02 | supercell, mesh and strain; the expansion's bar |
| Vibrational entropy (J/(K mol of atoms)) | 21.79 | ±0.01 | supercell, mesh and strain |
| Static bulk modulus (GPa) | 64.1 | ±0.1 | supercell, mesh and strain |
| Bulk modulus, quasi-harmonic over volume (GPa) | 59.5 | ±0.6 | the fit's range |
| Cp (J/(g K)) | 0.353 | ±0.001 | supercell, mesh and strain; the expansion's bar |
| Debye temperature of the hot limit, from the mean square frequency (K) | 783 | not calculated | nothing |

The linear expansion of S6 at 300 K, to first order and in 10⁻⁶/K, is:

| Run | Along a | Along b | Along c | Least principal value | Middle | Greatest |
| --- | --- | --- | --- | --- | --- | --- |
| Main | 20.0 | 6.0 | 6.2 | 1.5 | 6.3 | 21.2 |
| Repeated with other settings | 19.7 | 5.8 | 7.9 | 1.2 | 6.3 | 21.6 |

As a test, six supercells were drawn from the harmonic phonons' own distribution of displacements, with zero-point motion. This is the rms force that the harmonic constants miss in them, as a share of the whole, at the first of 100, 300 and 600 K where it passes 40%. The test's supercell is smaller than the phonons', and has harmonic constants of its own. A large share need not shift an element's mean frequency much.

| T (K) | All atoms of S6 | Li | O | Rb | Ag | Sb | Tl |
| --- | --- | --- | --- | --- | --- | --- | --- |
| 300 | 22% | 34% | 21% | 26% | 46% | 20% | 54% |

No bar covers anharmonicity beyond the quasi-harmonic level or the functional's error. With the force constants interpolated between the supercell's own wave vectors, S6 has imaginary modes down to 0.57i THz, which are left out of any sum that meets them. At q = (−1/12, 1/6, 1/12) in the conventional cell's reciprocal axes, interpolation gives 0.57i THz, and a supercell that holds that wave vector gives 0.42 THz. So that mode is an artefact of the interpolation. False softness tends to overstate the atoms' thermal motion, and makes other values that hang on the lowest modes less sure. For Tl in S6 54% of the rms force isn't harmonic at 300 K, so that element's motion is rough from there. No separate long-range electric term is added to the phonons, so the splitting of longitudinal from transverse optical modes is missing at Γ and rough near it. Values above room temperature assume that the phase survives.

## Thermal conductivity of the lattice of polymorph S6

The phonons here are calculated in the learned interatomic potential that was used for the structure search.

Phonons carry heat in two ways. Each mode travels as a particle until it is scattered, which gives κ = Σ c·v·v·τ/V from its heat capacity c, group velocity v and lifetime τ. Where branches lie closer together than their widths, heat also passes between them like a wave. That second part, the coherence, comes from the terms of the Green–Kubo formula that join two different branches at one wave vector, each weighted by a Lorentzian of their difference in frequency with the sum of their widths. It is negligible in simple crystals, but its share grows with temperature, and it can dominate in large or soft cells. Both need the modes' widths, and so the cubic part of the energy.

### Polymorph S6

The structure (45 atoms in the primitive cell) is at rest in the potential, and its harmonic constants come from a supercell of 3240 atoms.

#### How anharmonic it is

Six supercells were drawn at each temperature from the harmonic phonons' own distribution of displacements, with zero-point motion and without modes under 0.3 THz. The measure is the rms of the force that the harmonic constants miss, over the rms of the whole force. The test's supercell is smaller than the phonons', and has harmonic constants of its own. Perturbation theory is taken here to be rough where that passes 0.4.

| T (K) | All atoms | Li | O | Rb | Ag | Sb | Tl |
| --- | --- | --- | --- | --- | --- | --- | --- |
| 100 | 0.172 | 0.269 | 0.166 | 0.183 | 0.314 | 0.173 | 0.264 |
| 300 | 0.219 | 0.340 | 0.206 | 0.264 | 0.461 | 0.203 | 0.536 |
| 600 | 0.291 | 0.455 | 0.275 | 0.371 | 0.605 | 0.259 | 0.613 |

#### Third-order force constants

Each atom of the primitive cell was moved by ±0.03 Å along each axis, together with each atom within 5.34 Å of it, in a supercell of 135 atoms. That took 73,620 supercells. From the force F on a third atom, Φ = −[F(+,+) − F(+,−) − F(−,+) + F(−,−)]/(4h²), where h is the step. The constants were kept for the 46,959 ordered sets of three atoms, the first in the primitive cell, that all lie within that range of one another. They should not depend on the order of the three, and averaging over the orders changed them by 0.54%. They should also sum to zero over any one atom, since moving the whole crystal costs nothing. The cut-off breaks that rule slightly, and restoring it changed them by 0.74%.

#### Widths

A mode decays into two others, or merges with one, at a rate given by the golden rule, and its width is that rate over 2π. The sum runs over a mesh of 100 wave vectors, of which 51 are distinct, with tetrahedra for the conservation of energy. Natural isotopes add a width that doesn't depend on temperature. Widths here are full widths in THz, and a lifetime is τ = 1/(2π × width). These are the optical modes at Γ. The rule fails for a mode that is wider than its frequency, and overstates the isotopes' width in a flat branch. No separate long-range electric term is added to the phonons, so the splitting of longitudinal from transverse optical modes is missing at Γ and rough near it.

| Mode | THz | Width at 100 K | 300 K | 600 K | From isotopes | Lifetime at 300 K (ps) |
| --- | --- | --- | --- | --- | --- | --- |
| 4 | 0.64 | 0.0370 | 0.1158 | 0.2330 | 0.0001 | 1.37 |
| 5 | 1.01 | 0.0123 | 0.0395 | 0.0798 | 0.0000 | 4.03 |
| 6 | 1.17 | 0.0335 | 0.1051 | 0.2120 | 0.0001 | 1.51 |
| 7 | 1.40 | 0.0165 | 0.0574 | 0.1180 | 0.0002 | 2.76 |
| 8 | 1.52 | 0.0237 | 0.0782 | 0.1585 | 0.0003 | 2.03 |
| 9 | 1.60 | 0.0258 | 0.0842 | 0.1707 | 0.0002 | 1.88 |
| 10 | 1.68 | 0.0222 | 0.0724 | 0.1470 | 0.0003 | 2.19 |
| 11 | 1.86 | 0.0398 | 0.1251 | 0.2523 | 0.0014 | 1.26 |
| 12 | 1.89 | 0.0106 | 0.0354 | 0.0725 | 0.0002 | 4.47 |
| 13 | 1.91 | 0.0224 | 0.0732 | 0.1484 | 0.0005 | 2.16 |
| 14 | 2.00 | 0.0576 | 0.1788 | 0.3600 | 0.0006 | 0.887 |
| 15 | 2.11 | 0.0215 | 0.0696 | 0.1411 | 0.0004 | 2.27 |
| 16 | 2.20 | 0.0136 | 0.0439 | 0.0889 | 0.0003 | 3.60 |
| 17 | 2.42 | 0.0355 | 0.1110 | 0.2241 | 0.0003 | 1.43 |
| 18 | 2.46 | 0.0197 | 0.0627 | 0.1271 | 0.0010 | 2.50 |
| 19 | 2.55 | 0.0124 | 0.0413 | 0.0849 | 0.0004 | 3.82 |
| 20 | 2.60 | 0.0145 | 0.0465 | 0.0946 | 0.0006 | 3.37 |
| 21 | 2.65 | 0.0117 | 0.0396 | 0.0821 | 0.0002 | 4.00 |
| 22 | 2.86 | 0.0387 | 0.1184 | 0.2385 | 0.0017 | 1.32 |
| 23 | 2.98 | 0.0271 | 0.0905 | 0.1852 | 0.0007 | 1.74 |
| 24 | 3.07 | 0.0359 | 0.1140 | 0.2313 | 0.0011 | 1.38 |
| 25 | 3.19 | 0.0244 | 0.0768 | 0.1554 | 0.0012 | 2.04 |
| 26 | 3.39 | 0.0331 | 0.1088 | 0.2222 | 0.0012 | 1.45 |
| 27 | 3.54 | 0.0402 | 0.1287 | 0.2623 | 0.0002 | 1.23 |
| 28 | 3.69 | 0.0389 | 0.1267 | 0.2592 | 0.0002 | 1.25 |
| 29 | 3.75 | 0.0501 | 0.1577 | 0.3203 | 0.0004 | 1.01 |
| 30 | 3.85 | 0.0209 | 0.0702 | 0.1465 | 0.0003 | 2.26 |
| 31 | 3.92 | 0.0197 | 0.0679 | 0.1414 | 0.0003 | 2.33 |
| 32 | 4.05 | 0.0278 | 0.0957 | 0.1985 | 0.0006 | 1.65 |
| 33 | 4.26 | 0.0217 | 0.0754 | 0.1578 | 0.0003 | 2.10 |
| 34 | 4.51 | 0.0437 | 0.1395 | 0.2842 | 0.0010 | 1.13 |
| 35 | 4.60 | 0.0147 | 0.0555 | 0.1209 | 0.0009 | 2.82 |
| 36 | 4.89 | 0.0203 | 0.0712 | 0.1504 | 0.0006 | 2.22 |
| 37 | 4.94 | 0.0258 | 0.0917 | 0.1918 | 0.0002 | 1.73 |
| 38 | 5.27 | 0.0186 | 0.0692 | 0.1485 | 0.0002 | 2.29 |
| 39 | 5.47 | 0.0367 | 0.1209 | 0.2498 | 0.0003 | 1.31 |
| 40 | 6.16 | 0.0351 | 0.1249 | 0.2631 | 0.0005 | 1.27 |
| 41 | 6.29 | 0.0345 | 0.1262 | 0.2665 | 0.0007 | 1.25 |
| 42 | 6.36 | 0.0249 | 0.0877 | 0.1848 | 0.0012 | 1.79 |
| 43 | 6.90 | 0.0255 | 0.1064 | 0.2299 | 0.0006 | 1.49 |
| 44 | 7.06 | 0.0285 | 0.1095 | 0.2314 | 0.0015 | 1.43 |
| 45 | 7.28 | 0.0331 | 0.1236 | 0.2613 | 0.0007 | 1.28 |
| 46 | 7.35 | 0.0400 | 0.1371 | 0.2850 | 0.0006 | 1.16 |
| 47 | 7.48 | 0.0294 | 0.1152 | 0.2458 | 0.0013 | 1.37 |
| 48 | 7.55 | 0.0353 | 0.1385 | 0.2961 | 0.0019 | 1.13 |
| 49 | 7.58 | 0.0256 | 0.0939 | 0.1980 | 0.0022 | 1.66 |
| 50 | 7.63 | 0.0245 | 0.0928 | 0.1984 | 0.0008 | 1.70 |
| 51 | 7.87 | 0.0322 | 0.1206 | 0.2551 | 0.0034 | 1.28 |
| 52 | 7.91 | 0.0394 | 0.1454 | 0.3067 | 0.0012 | 1.09 |
| 53 | 8.09 | 0.0514 | 0.1937 | 0.4230 | 0.0003 | 0.821 |
| 54 | 8.36 | 0.0475 | 0.1697 | 0.3617 | 0.0007 | 0.934 |
| 55 | 8.66 | 0.0307 | 0.1172 | 0.2515 | 0.0004 | 1.35 |
| 56 | 8.71 | 0.0356 | 0.1397 | 0.3039 | 0.0016 | 1.13 |
| 57 | 8.83 | 0.0227 | 0.0911 | 0.1979 | 0.0013 | 1.72 |
| 58 | 8.88 | 0.0291 | 0.1149 | 0.2496 | 0.0010 | 1.37 |
| 59 | 9.08 | 0.0263 | 0.1122 | 0.2498 | 0.0017 | 1.40 |
| 60 | 9.11 | 0.0326 | 0.1290 | 0.2801 | 0.0006 | 1.23 |
| 61 | 9.24 | 0.0196 | 0.0893 | 0.1974 | 0.0022 | 1.74 |
| 62 | 9.32 | 0.0196 | 0.0872 | 0.1933 | 0.0007 | 1.81 |
| 63 | 9.47 | 0.0404 | 0.1500 | 0.3250 | 0.0007 | 1.06 |
| 64 | 9.59 | 0.0349 | 0.1278 | 0.2719 | 0.0008 | 1.24 |
| 65 | 9.73 | 0.0325 | 0.1231 | 0.2628 | 0.0006 | 1.29 |
| 66 | 10.00 | 0.0476 | 0.1575 | 0.3315 | 0.0018 | 0.999 |
| 67 | 10.23 | 0.0296 | 0.1003 | 0.2117 | 0.0013 | 1.57 |
| 68 | 10.28 | 0.0507 | 0.1670 | 0.3497 | 0.0018 | 0.943 |
| 69 | 10.42 | 0.0472 | 0.1529 | 0.3220 | 0.0008 | 1.03 |
| 70 | 10.87 | 0.0484 | 0.1414 | 0.2896 | 0.0026 | 1.10 |
| 71 | 11.05 | 0.0624 | 0.1885 | 0.3928 | 0.0098 | 0.803 |
| 72 | 11.23 | 0.0505 | 0.1514 | 0.3120 | 0.0015 | 1.04 |
| 73 | 11.49 | 0.0399 | 0.1285 | 0.2668 | 0.0086 | 1.16 |
| 74 | 11.66 | 0.0615 | 0.1881 | 0.3865 | 0.0034 | 0.831 |
| 75 | 11.80 | 0.0471 | 0.1386 | 0.2837 | 0.0040 | 1.12 |
| 76 | 11.91 | 0.0575 | 0.1690 | 0.3457 | 0.0037 | 0.921 |
| 77 | 11.94 | 0.0747 | 0.2193 | 0.4472 | 0.0392 | 0.616 |
| 78 | 12.17 | 0.0786 | 0.2413 | 0.4984 | 0.0043 | 0.648 |
| 79 | 12.46 | 0.0745 | 0.2054 | 0.4145 | 0.0220 | 0.700 |
| 80 | 12.95 | 0.0897 | 0.2439 | 0.4894 | 0.0346 | 0.571 |
| 81 | 13.12 | 0.0896 | 0.2658 | 0.5436 | 0.0104 | 0.576 |
| 82 | 13.14 | 0.1073 | 0.2861 | 0.5715 | 0.1043 | 0.408 |
| 83 | 13.26 | 0.0659 | 0.2065 | 0.4280 | 0.0069 | 0.746 |
| 84 | 13.38 | 0.0618 | 0.1664 | 0.3356 | 0.0071 | 0.918 |
| 85 | 13.47 | 0.0652 | 0.2181 | 0.4568 | 0.0037 | 0.717 |
| 86 | 13.74 | 0.0610 | 0.1707 | 0.3480 | 0.0065 | 0.898 |
| 87 | 13.76 | 0.0945 | 0.2484 | 0.4958 | 0.0104 | 0.615 |
| 88 | 14.16 | 0.0675 | 0.1705 | 0.3420 | 0.0053 | 0.905 |
| 89 | 14.46 | 0.0713 | 0.2564 | 0.5579 | 0.0196 | 0.577 |
| 90 | 14.54 | 0.0983 | 0.2754 | 0.5611 | 0.1545 | 0.370 |
| 91 | 14.67 | 0.0730 | 0.2309 | 0.4853 | 0.0168 | 0.643 |
| 92 | 15.00 | 0.0619 | 0.1840 | 0.3809 | 0.0035 | 0.849 |
| 93 | 15.03 | 0.0897 | 0.2236 | 0.4436 | 0.0147 | 0.668 |
| 94 | 15.14 | 0.0683 | 0.1918 | 0.3866 | 0.0066 | 0.802 |
| 95 | 15.32 | 0.0649 | 0.1842 | 0.3732 | 0.0030 | 0.850 |
| 96 | 15.38 | 0.0713 | 0.1945 | 0.3924 | 0.0046 | 0.799 |
| 97 | 15.48 | 0.0621 | 0.1659 | 0.3335 | 0.0473 | 0.746 |
| 98 | 15.50 | 0.0628 | 0.1596 | 0.3173 | 0.0052 | 0.966 |
| 99 | 15.71 | 0.0702 | 0.1824 | 0.3660 | 0.0365 | 0.727 |
| 100 | 15.83 | 0.0641 | 0.1837 | 0.3727 | 0.0059 | 0.839 |
| 101 | 15.91 | 0.0552 | 0.1585 | 0.3224 | 0.0041 | 0.979 |
| 102 | 16.08 | 0.0802 | 0.2510 | 0.5242 | 0.0065 | 0.618 |
| 103 | 16.39 | 0.1332 | 0.3071 | 0.5971 | 0.2354 | 0.293 |
| 104 | 16.64 | 0.0793 | 0.2166 | 0.4387 | 0.0089 | 0.706 |
| 105 | 16.92 | 0.0878 | 0.2152 | 0.4242 | 0.0157 | 0.689 |
| 106 | 17.00 | 0.0667 | 0.1574 | 0.3072 | 0.0050 | 0.980 |
| 107 | 17.18 | 0.0709 | 0.1732 | 0.3399 | 0.0037 | 0.900 |
| 108 | 17.29 | 0.0876 | 0.2099 | 0.4115 | 0.0030 | 0.747 |
| 109 | 17.35 | 0.1082 | 0.2533 | 0.4931 | 0.0064 | 0.613 |
| 110 | 17.43 | 0.0772 | 0.1842 | 0.3597 | 0.0049 | 0.842 |
| 111 | 17.53 | 0.0972 | 0.2278 | 0.4436 | 0.0085 | 0.673 |
| 112 | 17.69 | 0.1107 | 0.2454 | 0.4718 | 0.0112 | 0.620 |
| 113 | 17.83 | 0.1026 | 0.2336 | 0.4525 | 0.0277 | 0.609 |
| 114 | 18.11 | 0.1285 | 0.2729 | 0.5214 | 0.0295 | 0.526 |
| 115 | 18.21 | 0.1352 | 0.2557 | 0.4761 | 0.0113 | 0.596 |
| 116 | 18.33 | 0.0932 | 0.1917 | 0.3630 | 0.0084 | 0.795 |
| 117 | 18.40 | 0.1339 | 0.2740 | 0.5172 | 0.0136 | 0.553 |
| 118 | 18.56 | 0.1211 | 0.2394 | 0.4497 | 0.0184 | 0.617 |
| 119 | 18.60 | 0.1430 | 0.2763 | 0.5145 | 0.0613 | 0.471 |
| 120 | 18.66 | 0.1438 | 0.2838 | 0.5304 | 0.0804 | 0.437 |
| 121 | 18.75 | 0.1195 | 0.2337 | 0.4366 | 0.0226 | 0.621 |
| 122 | 18.90 | 0.1373 | 0.2741 | 0.5142 | 0.0697 | 0.463 |
| 123 | 19.18 | 0.1256 | 0.2565 | 0.4832 | 0.0738 | 0.482 |
| 124 | 19.24 | 0.1425 | 0.2814 | 0.5260 | 0.0103 | 0.546 |
| 125 | 19.34 | 0.1110 | 0.2280 | 0.4299 | 0.0152 | 0.654 |
| 126 | 19.59 | 0.1426 | 0.2999 | 0.5683 | 0.0843 | 0.414 |
| 127 | 21.59 | 0.2344 | 0.3900 | 0.6981 | 0.0000 | 0.408 |
| 128 | 21.70 | 0.2172 | 0.3816 | 0.6935 | 0.0000 | 0.417 |
| 129 | 22.21 | 0.2658 | 0.4936 | 0.9094 | 0.0000 | 0.322 |
| 130 | 22.69 | 0.2959 | 0.4574 | 0.8007 | 0.0257 | 0.329 |
| 131 | 22.91 | 0.2862 | 0.4589 | 0.8113 | 0.0018 | 0.345 |
| 132 | 23.38 | 0.2233 | 0.3900 | 0.7039 | 0.0417 | 0.369 |
| 133 | 23.75 | 0.2367 | 0.4093 | 0.7361 | 0.0002 | 0.389 |
| 134 | 24.00 | 0.2437 | 0.4019 | 0.7140 | 0.0001 | 0.396 |
| 135 | 24.77 | 0.3679 | 0.7301 | 1.3527 | 0.0246 | 0.211 |

Over the whole mesh at 300 K, with the branches numbered by frequency and the means weighted by heat capacity:

| Branch | Mean THz | Heat capacity (kJ/(m³ K)) | Mean speed (km/s) | Mean width (THz) | Particle conductivity (mW/(m K)) |
| --- | --- | --- | --- | --- | --- |
| 1 | 0.61 | 20.6 | 0.587 | 0.0701 | 79.8 |
| 2 | 0.81 | 21.1 | 0.733 | 0.0354 | 52.2 |
| 3 | 0.98 | 21.0 | 0.630 | 0.0499 | 31.8 |
| 4 | 1.19 | 21.2 | 0.615 | 0.1017 | 11.6 |
| 5 | 1.34 | 21.2 | 0.526 | 0.0809 | 7.5 |
| 6 | 1.46 | 21.2 | 0.557 | 0.0844 | 13.1 |
| 7 | 1.56 | 21.2 | 0.401 | 0.0687 | 3.7 |
| 8 | 1.66 | 21.2 | 0.434 | 0.0752 | 4.6 |
| 9 | 1.75 | 21.2 | 0.311 | 0.0776 | 2.0 |
| 10 | 1.82 | 21.2 | 0.227 | 0.0959 | 0.8 |
| 11 | 1.88 | 21.1 | 0.289 | 0.0900 | 1.7 |
| 12 | 1.95 | 21.1 | 0.311 | 0.0789 | 2.3 |
| 13 | 2.03 | 21.1 | 0.434 | 0.0849 | 5.5 |
| 14 | 2.11 | 21.1 | 0.654 | 0.0683 | 20.5 |
| 15 | 2.21 | 21.1 | 0.743 | 0.0735 | 15.0 |
| 16 | 2.32 | 21.1 | 0.835 | 0.0633 | 26.7 |
| 17 | 2.43 | 21.0 | 0.705 | 0.0693 | 16.5 |
| 18 | 2.53 | 21.0 | 0.607 | 0.0686 | 10.7 |
| 19 | 2.65 | 21.0 | 0.741 | 0.0728 | 19.7 |
| 20 | 2.78 | 21.0 | 0.797 | 0.0806 | 26.4 |
| 21 | 2.88 | 20.9 | 0.543 | 0.0900 | 5.2 |
| 22 | 2.99 | 20.9 | 0.542 | 0.0932 | 6.7 |
| 23 | 3.09 | 20.9 | 0.705 | 0.0907 | 16.1 |
| 24 | 3.22 | 20.8 | 0.864 | 0.0943 | 25.2 |
| 25 | 3.35 | 20.8 | 0.781 | 0.0926 | 16.3 |
| 26 | 3.49 | 20.8 | 1.071 | 0.0929 | 24.3 |
| 27 | 3.61 | 20.7 | 1.524 | 0.0969 | 50.0 |
| 28 | 3.74 | 20.7 | 1.316 | 0.1006 | 32.6 |
| 29 | 3.85 | 20.6 | 1.172 | 0.1098 | 22.4 |
| 30 | 3.97 | 20.6 | 1.093 | 0.0995 | 25.9 |
| 31 | 4.12 | 20.6 | 1.089 | 0.0979 | 31.1 |
| 32 | 4.24 | 20.5 | 1.311 | 0.0885 | 34.1 |
| 33 | 4.40 | 20.4 | 0.873 | 0.0859 | 13.8 |
| 34 | 4.54 | 20.4 | 1.097 | 0.0790 | 27.1 |
| 35 | 4.65 | 20.3 | 1.118 | 0.0864 | 41.2 |
| 36 | 4.80 | 20.3 | 0.947 | 0.0846 | 19.2 |
| 37 | 4.93 | 20.2 | 1.243 | 0.0720 | 48.8 |
| 38 | 5.19 | 20.1 | 1.976 | 0.0794 | 85.8 |
| 39 | 5.62 | 19.9 | 2.852 | 0.0806 | 240.4 |
| 40 | 5.90 | 19.8 | 1.858 | 0.1039 | 81.6 |
| 41 | 6.11 | 19.7 | 1.007 | 0.1166 | 15.6 |
| 42 | 6.28 | 19.6 | 0.941 | 0.1100 | 20.1 |
| 43 | 6.59 | 19.4 | 2.135 | 0.0898 | 99.3 |
| 44 | 6.78 | 19.3 | 1.990 | 0.0985 | 80.4 |
| 45 | 6.93 | 19.2 | 0.861 | 0.1194 | 11.3 |
| 46 | 7.13 | 19.1 | 0.681 | 0.1170 | 4.7 |
| 47 | 7.30 | 19.0 | 0.586 | 0.1295 | 3.3 |
| 48 | 7.46 | 18.9 | 0.479 | 0.1268 | 2.2 |
| 49 | 7.57 | 18.9 | 0.729 | 0.1393 | 5.5 |
| 50 | 7.73 | 18.8 | 0.570 | 0.1302 | 4.3 |
| 51 | 7.88 | 18.7 | 0.843 | 0.1186 | 13.6 |
| 52 | 8.02 | 18.6 | 0.586 | 0.1254 | 3.9 |
| 53 | 8.17 | 18.5 | 0.468 | 0.1354 | 2.1 |
| 54 | 8.31 | 18.4 | 0.527 | 0.1364 | 3.1 |
| 55 | 8.45 | 18.3 | 0.537 | 0.1419 | 2.9 |
| 56 | 8.59 | 18.2 | 0.675 | 0.1254 | 4.5 |
| 57 | 8.74 | 18.1 | 0.342 | 0.1303 | 1.3 |
| 58 | 8.89 | 18.1 | 0.619 | 0.1247 | 4.7 |
| 59 | 9.05 | 17.9 | 0.374 | 0.1338 | 1.3 |
| 60 | 9.17 | 17.9 | 0.392 | 0.1364 | 1.4 |
| 61 | 9.28 | 17.8 | 0.551 | 0.1280 | 3.6 |
| 62 | 9.43 | 17.7 | 0.680 | 0.1353 | 4.9 |
| 63 | 9.63 | 17.6 | 0.738 | 0.1413 | 5.2 |
| 64 | 9.80 | 17.4 | 0.712 | 0.1414 | 4.4 |
| 65 | 10.00 | 17.3 | 1.076 | 0.1261 | 11.2 |
| 66 | 10.17 | 17.2 | 0.651 | 0.1282 | 5.1 |
| 67 | 10.33 | 17.1 | 0.686 | 0.1462 | 4.0 |
| 68 | 10.47 | 17.0 | 0.470 | 0.1437 | 1.8 |
| 69 | 10.66 | 16.8 | 0.890 | 0.1362 | 10.0 |
| 70 | 10.89 | 16.6 | 0.661 | 0.1472 | 4.7 |
| 71 | 11.03 | 16.5 | 0.731 | 0.1514 | 5.6 |
| 72 | 11.22 | 16.4 | 0.703 | 0.1432 | 4.7 |
| 73 | 11.41 | 16.3 | 0.485 | 0.1790 | 1.5 |
| 74 | 11.55 | 16.2 | 0.601 | 0.1729 | 2.4 |
| 75 | 11.73 | 16.0 | 0.430 | 0.1823 | 1.1 |
| 76 | 11.92 | 15.9 | 0.410 | 0.2534 | 0.9 |
| 77 | 12.09 | 15.7 | 0.596 | 0.1914 | 2.2 |
| 78 | 12.32 | 15.6 | 0.645 | 0.1905 | 2.4 |
| 79 | 12.52 | 15.4 | 0.390 | 0.2201 | 0.8 |
| 80 | 12.95 | 15.1 | 0.252 | 0.3394 | 0.2 |
| 81 | 13.11 | 15.0 | 0.323 | 0.2775 | 0.4 |
| 82 | 13.25 | 14.8 | 0.494 | 0.2378 | 1.0 |
| 83 | 13.38 | 14.7 | 0.537 | 0.2426 | 1.2 |
| 84 | 13.51 | 14.6 | 0.645 | 0.2238 | 1.8 |
| 85 | 13.65 | 14.5 | 0.738 | 0.2372 | 2.5 |
| 86 | 13.85 | 14.4 | 0.925 | 0.2114 | 3.5 |
| 87 | 14.06 | 14.2 | 0.820 | 0.2347 | 2.9 |
| 88 | 14.34 | 14.0 | 0.619 | 0.2099 | 1.7 |
| 89 | 14.47 | 13.9 | 0.326 | 0.2733 | 0.4 |
| 90 | 14.56 | 13.8 | 0.460 | 0.2998 | 0.9 |
| 91 | 14.72 | 13.7 | 0.458 | 0.2413 | 0.7 |
| 92 | 14.86 | 13.6 | 0.563 | 0.2308 | 1.2 |
| 93 | 14.98 | 13.5 | 0.489 | 0.2112 | 1.1 |
| 94 | 15.13 | 13.4 | 0.522 | 0.2091 | 1.1 |
| 95 | 15.28 | 13.2 | 0.526 | 0.2085 | 1.4 |
| 96 | 15.40 | 13.2 | 0.506 | 0.1975 | 1.2 |
| 97 | 15.52 | 13.1 | 0.487 | 0.2264 | 0.9 |
| 98 | 15.62 | 13.0 | 0.409 | 0.2740 | 0.6 |
| 99 | 15.73 | 12.9 | 0.355 | 0.2225 | 0.5 |
| 100 | 15.88 | 12.8 | 0.516 | 0.2251 | 1.3 |
| 101 | 16.06 | 12.6 | 0.574 | 0.2397 | 1.4 |
| 102 | 16.26 | 12.5 | 0.866 | 0.2587 | 2.6 |
| 103 | 16.48 | 12.3 | 0.697 | 0.2991 | 1.8 |
| 104 | 16.66 | 12.2 | 0.613 | 0.2382 | 1.4 |
| 105 | 16.84 | 12.0 | 0.524 | 0.2297 | 1.0 |
| 106 | 17.00 | 11.9 | 0.638 | 0.2258 | 1.5 |
| 107 | 17.15 | 11.8 | 0.621 | 0.2167 | 1.4 |
| 108 | 17.29 | 11.7 | 0.670 | 0.2248 | 1.5 |
| 109 | 17.42 | 11.6 | 0.681 | 0.2141 | 1.6 |
| 110 | 17.54 | 11.5 | 0.671 | 0.2152 | 1.6 |
| 111 | 17.70 | 11.4 | 0.825 | 0.2376 | 2.0 |
| 112 | 17.84 | 11.3 | 0.690 | 0.2664 | 1.3 |
| 113 | 18.06 | 11.1 | 0.593 | 0.3065 | 0.9 |
| 114 | 18.17 | 11.0 | 0.413 | 0.3400 | 0.5 |
| 115 | 18.29 | 10.9 | 0.404 | 0.2936 | 0.5 |
| 116 | 18.42 | 10.8 | 0.349 | 0.2755 | 0.3 |
| 117 | 18.52 | 10.7 | 0.289 | 0.2881 | 0.2 |
| 118 | 18.58 | 10.7 | 0.222 | 0.3144 | 0.1 |
| 119 | 18.65 | 10.7 | 0.256 | 0.3059 | 0.2 |
| 120 | 18.73 | 10.6 | 0.332 | 0.2894 | 0.3 |
| 121 | 18.83 | 10.5 | 0.398 | 0.2644 | 0.5 |
| 122 | 18.98 | 10.4 | 0.548 | 0.2654 | 0.9 |
| 123 | 19.17 | 10.3 | 0.475 | 0.2860 | 0.6 |
| 124 | 19.33 | 10.2 | 0.516 | 0.3159 | 0.9 |
| 125 | 19.58 | 10.0 | 1.184 | 0.3553 | 3.2 |
| 126 | 19.95 | 9.7 | 2.076 | 0.3243 | 10.5 |
| 127 | 21.43 | 8.7 | 0.576 | 0.4132 | 0.4 |
| 128 | 21.89 | 8.4 | 0.934 | 0.4726 | 1.1 |
| 129 | 22.46 | 8.0 | 1.045 | 0.4907 | 1.7 |
| 130 | 22.70 | 7.8 | 0.805 | 0.4496 | 1.1 |
| 131 | 23.09 | 7.6 | 0.587 | 0.3972 | 0.6 |
| 132 | 23.40 | 7.4 | 0.358 | 0.4174 | 0.2 |
| 133 | 23.87 | 7.1 | 0.560 | 0.4312 | 0.4 |
| 134 | 24.16 | 7.0 | 0.722 | 0.5288 | 0.5 |
| 135 | 24.87 | 6.6 | 1.036 | 0.5557 | 0.9 |

The heat capacity comes to 2.17 MJ/(m³ K), and the last column to 1.63 W/(m K). The mean mode moves at 0.74 km/s and has a width of 0.16 THz, against a mean spacing between branches of 25.54/135 = 0.19 THz. Weighted by the particle conductivity, the median speed is 2.84 km/s, the median lifetime 2.5 ps and the median mean free path 6.8 nm.

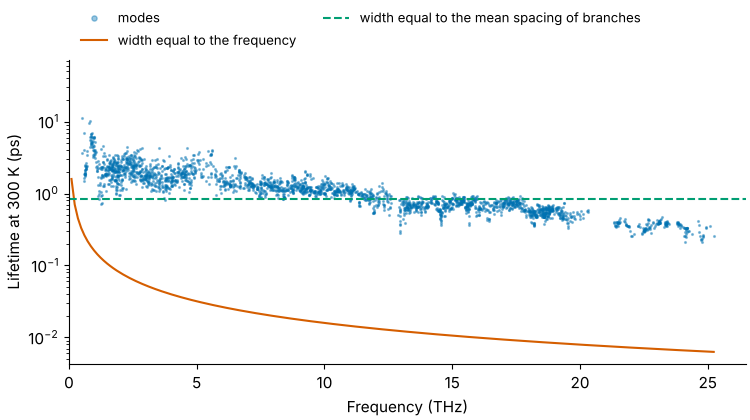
The lifetimes at 300 K of 2,500 modes of S6, picked at random from the mesh's distinct wave vectors. Modes below the dashed line overlap their neighbours, as do some above it where branches crowd. Below the solid line a mode would hardly oscillate, and none of those drawn lies there.

#### The conductivity

Conductivities are in W/(m K). x, y and z are the Cartesian axes in which the conventional cell's unit vectors are a = (1.000, −0.003, 0.002), b = (0.425, 0.905, −0.001), c = (0.158, −0.013, 0.987).

| T (K) | xx | yy | zz | yz | xz | xy | Mean as particles | Mean between branches | Mean in total | Width ÷ frequency, capped at 100%, mean by heat capacity |
| --- | --- | --- | --- | --- | --- | --- | --- | --- | --- | --- |
| 50 | 2.890 | 5.492 | 2.787 | −0.168 | −0.339 | 1.758 | 3.665 | 0.058 | 3.723 | 0.6% |
| 100 | 2.617 | 6.845 | 2.162 | 0.116 | −0.644 | 2.672 | 3.673 | 0.202 | 3.875 | 1.0% |
| 150 | 2.190 | 5.872 | 1.834 | 0.157 | −0.631 | 2.312 | 2.934 | 0.365 | 3.299 | 1.3% |
| 200 | 1.898 | 5.005 | 1.660 | 0.170 | −0.601 | 1.947 | 2.342 | 0.513 | 2.855 | 1.6% |
| 300 | 1.584 | 3.975 | 1.502 | 0.184 | −0.565 | 1.495 | 1.634 | 0.720 | 2.354 | 2.3% |
| 400 | 1.417 | 3.405 | 1.422 | 0.189 | −0.541 | 1.241 | 1.248 | 0.833 | 2.081 | 2.9% |
| 500 | 1.307 | 3.034 | 1.364 | 0.191 | −0.519 | 1.076 | 1.009 | 0.893 | 1.902 | 3.6% |
| 600 | 1.227 | 2.767 | 1.319 | 0.190 | −0.500 | 0.958 | 0.846 | 0.925 | 1.771 | 4.3% |
| 750 | 1.139 | 2.477 | 1.262 | 0.187 | −0.473 | 0.830 | 0.680 | 0.946 | 1.626 | 5.4% |
| 900 | 1.074 | 2.264 | 1.217 | 0.182 | −0.449 | 0.736 | 0.569 | 0.950 | 1.518 | 6.4% |

At 300 K the principal values are 0.514, 1.85 and 4.70, and the terms between branches give 31% of the mean. From 300 to 600 K the mean goes as T to the power −0.41, where particles with a classical heat capacity would give −1. The value at 50 K hangs on few modes, and is the least sure.

With the heat capacity C, the mean conductivity gives the diffusivity κ/C, which sets how fast a change of temperature spreads, and the effusivity √(κC), which sets how much heat a surface takes up.

| T (K) | κ (W/(m K)) | C (MJ/(m³ K)) | Diffusivity (mm²/s) | Effusivity (W √s/(m² K)) |
| --- | --- | --- | --- | --- |
| 100 | 3.87 | 0.951 | 4.07 | 1920 |
| 300 | 2.35 | 2.17 | 1.08 | 2260 |
| 600 | 1.77 | 2.65 | 0.668 | 2170 |

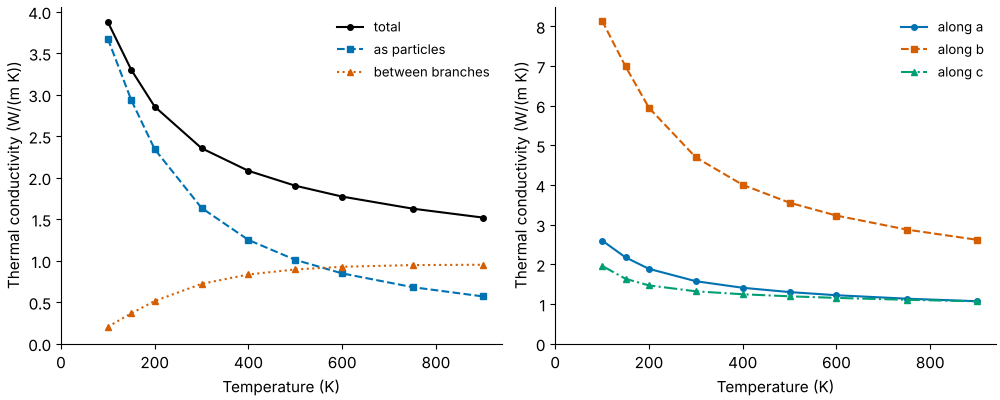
The lattice's thermal conductivity of S6, from the first run (on a mesh, with Lorentzian lines), as the mean over directions with its two parts (left), and in total along the conventional cell's axes (right).

#### Which phonons carry it

| Frequency (THz) | Particle conductivity at 300 K (mW/(m K)) |
| --- | --- |
| 0.00 to 1.28 | 176.4 |
| 1.28 to 2.55 | 126.7 |
| 2.55 to 3.83 | 209.4 |
| 3.83 to 5.10 | 327.5 |
| 5.10 to 6.38 | 425.5 |
| 6.38 to 7.65 | 175.2 |
| 7.65 to 8.93 | 39.7 |
| 8.93 to 10.21 | 39.0 |
| 10.21 to 11.48 | 33.0 |
| 11.48 to 12.76 | 9.5 |
| 12.76 to 14.03 | 10.9 |
| 14.03 to 15.31 | 11.0 |
| 15.31 to 16.58 | 10.6 |
| 16.58 to 17.86 | 12.7 |
| 17.86 to 19.13 | 5.0 |
| 19.13 to 20.41 | 13.9 |
| 20.41 to 21.69 | 1.6 |
| 21.69 to 22.96 | 4.0 |
| 22.96 to 24.24 | 1.4 |
| 24.24 to 25.51 | 1.2 |

| Mean free path up to (nm) | Share of the particle conductivity |
| --- | --- |
| 0.24 | 0.3% |
| 0.48 | 1.8% |
| 0.96 | 7.0% |
| 1.9 | 15.7% |
| 3.9 | 29.7% |
| 7.7 | 54.7% |
| 15 | 74.8% |
| 31 | 96.4% |

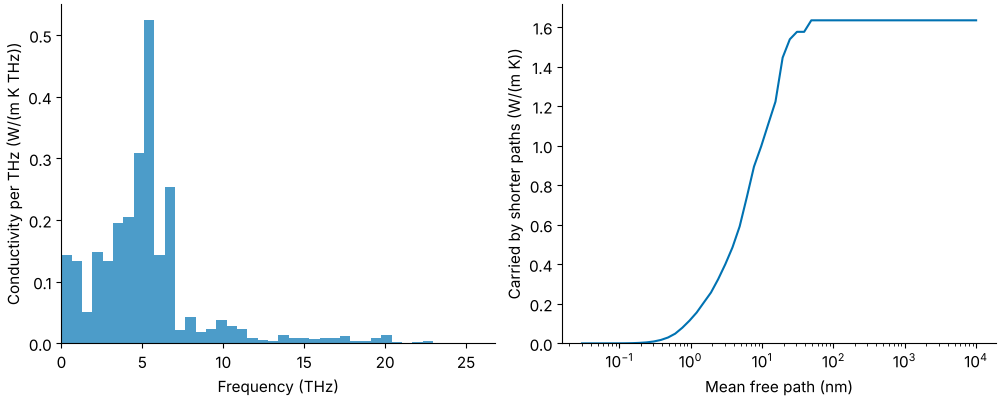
Which phonons of S6 carry the particle part of the conductivity at 300 K, by frequency (left) and accumulated over mean free path (right). Half of it comes from under 5.1 THz, and half from paths shorter than 6.8 nm.

Walls a distance L apart add a rate of about v/L to each mode. This is the mean conductivity with them, taking the terms between branches as unchanged, beside that of an isotopically pure crystal.

| T (K) | Large crystal | L = 10 nm | L = 30 nm | L = 100 nm | L = 1,000 nm | No isotopes |
| --- | --- | --- | --- | --- | --- | --- |
| 100 | 3.87 | 1.35 | 2.15 | 2.99 | 3.74 | 3.94 |
| 300 | 2.35 | 1.68 | 2.00 | 2.21 | 2.34 | 2.37 |
| 600 | 1.77 | 1.55 | 1.67 | 1.73 | 1.77 | 1.78 |

#### Convergence

At 300 K, as means over directions in W/(m K):

| Run | Wave vectors | Range of the constants (Å) | As particles | Between branches | Total |
| --- | --- | --- | --- | --- | --- |
| Main | 100 | 5.34 | 1.634 | 0.720 | 2.354 |
| Coarser mesh | 36 | 5.34 | 1.654 | 0.742 | 2.395 |
| Coarser mesh and shorter range | 36 | 4.38 | 1.580 | 0.747 | 2.327 |

The runs' differences give an error bar on the mean at 300 K. Where the finer mesh gives more, what a mesh misses is taken to go as its spacing.

| Source | Arithmetic | Change (W/(m K)) |
| --- | --- | --- |
| Mesh | 2.395 − 2.354 | 0.041 |
| Range of the constants | 2.327 − 2.395 | −0.068 |

The root of the sum of their squares is 0.079 W/(m K).

A finite mesh misses the longest sound waves, and relaxation times treat collisions that keep the crystal momentum as if they resisted the flow. Both tend to make the value too low, and leaving out four-phonon scattering and defects makes it too high.

### The polymorph's values

At 300 K the mean is 2.35 ± 0.08 W/(m K). That bar is the mean's alone, and covers the mesh and the range of the third-order constants, but those constants weren't tested against DFT for S6. It doesn't cover the harmonic supercell's size, four-phonon scattering, the shift of frequencies with temperature or defects, which may matter more.

At 300 K S6 conducts 1.57, 4.69 and 1.32 W/(m K) along its conventional axes a, b and c. Half of its particle part comes from mean free paths under 6.8 nm, and grains of 30 nm would bring the mean down to 2.00 W/(m K).

With the force constants interpolated between the supercell's own wave vectors, S6 has imaginary modes down to 0.57i THz, which are left out of any sum that meets them. At q = (−1/12, 1/6, 1/12) in the conventional cell's reciprocal axes, interpolation gives 0.57i THz, and a supercell that holds that wave vector gives 0.42 THz. So that mode is an artefact of the interpolation. False softness tends to overstate the atoms' thermal motion, and makes other values that hang on the lowest modes less sure. For Tl in S6 54% of the rms force isn't harmonic at 300 K, so that element's motion is rough from there. No separate long-range electric term is added to the phonons, so the splitting of longitudinal from transverse optical modes is missing at Γ and rough near it. The values are for a perfect crystal, and assume that the phase survives at each temperature.

The mesh misses the longest sound waves, which its part of the bar doesn't cover. In other structures that left the conductivity too low as a rule, most of all when cold.

Further known sources of error: the mesh of k-points or wave vectors.

## Inelastic neutron scattering of polymorph S6

The phonons here are calculated in the learned interatomic potential that was used for the structure search.

A neutron that creates a phonon loses that phonon's energy, so the scattering at each momentum transfer Q maps the spectrum. For one mode of angular frequency ω and eigenvector e, the strength is |Σ b·exp(−Q·U·Q/2)·(Q·e)/√m|²·(n + 1)·ħ/(2ω). Σ runs over the primitive cell's N atoms, b is the natural element's coherent scattering length in pymatgen's table, U the atom's mean square displacement, m its mass and n the mode's occupation. The dynamical matrix is taken at Q with the atoms' positions in its phases, so e already holds the phase factor through which the atoms interfere. S(Q, E) is the sum of the strengths in an energy bin, averaged over the directions of Q, and divided by N and by the bin's width. Modes under 0.1 THz are left out.

### Polymorph S6

The phonons are the learned potential's, from a supercell of 3240 atoms. In each of 40 shells of Q, 0.25 1/Å thick, 100 vectors were drawn at random. The table gives S(Q, E) in thousandths of fm² per meV and atom, averaged over ranges of Q in 1/Å. Empty rows are skipped. Below the optical modes the scattering comes from few of the vectors, and is the least sure. Warming fills the low modes, but its thermal factor also weakens every one-phonon line, so the warm spectrum can lie under the cold one at high energies.

| Energy (meV) | 20 K, Q 0 to 2 | 20 K, Q 2 to 4 | 20 K, Q 4 to 6 | 20 K, Q 6 to 8 | 20 K, Q 8 to 10 | 300 K, Q 2 to 10 |
| --- | --- | --- | --- | --- | --- | --- |
| 0.0 to 2.6 | 1.0 | 10.4 | 24.3 | 48.0 | 66.7 | 140.9 |
| 2.6 to 5.2 | 2.6 | 24.1 | 62.9 | 121.2 | 158.6 | 269.0 |
| 5.2 to 7.8 | 3.0 | 27.7 | 69.0 | 131.6 | 187.5 | 225.0 |
| 7.8 to 10.5 | 2.5 | 21.0 | 56.0 | 103.4 | 149.1 | 147.2 |
| 10.5 to 13.1 | 1.6 | 16.4 | 40.9 | 78.8 | 113.5 | 103.8 |
| 13.1 to 15.7 | 1.1 | 12.2 | 28.9 | 56.9 | 82.7 | 71.1 |
| 15.7 to 18.3 | 0.9 | 10.7 | 23.3 | 48.3 | 69.8 | 56.8 |
| 18.3 to 20.9 | 0.7 | 8.3 | 17.8 | 38.4 | 52.4 | 40.2 |
| 20.9 to 23.5 | 0.3 | 3.9 | 7.8 | 15.0 | 22.9 | 16.1 |
| 23.5 to 26.2 | 0.6 | 6.7 | 15.9 | 31.2 | 44.9 | 29.2 |
| 26.2 to 28.8 | 0.5 | 6.4 | 17.0 | 33.0 | 44.3 | 28.4 |
| 28.8 to 31.4 | 0.7 | 11.9 | 31.4 | 57.1 | 83.2 | 48.7 |
| 31.4 to 34.0 | 0.7 | 11.6 | 28.1 | 54.4 | 76.3 | 44.4 |
| 34.0 to 36.6 | 0.8 | 10.9 | 25.9 | 49.9 | 69.9 | 38.9 |
| 36.6 to 39.2 | 1.1 | 10.7 | 26.7 | 49.3 | 73.0 | 38.6 |
| 39.2 to 41.8 | 0.8 | 6.3 | 16.8 | 30.7 | 45.6 | 23.5 |
| 41.8 to 44.5 | 0.9 | 6.8 | 18.1 | 30.9 | 47.0 | 23.3 |
| 44.5 to 47.1 | 1.1 | 6.5 | 17.6 | 31.4 | 46.0 | 22.3 |
| 47.1 to 49.7 | 1.4 | 7.7 | 19.3 | 32.4 | 48.7 | 23.4 |
| 49.7 to 52.3 | 1.0 | 5.2 | 13.3 | 24.2 | 34.7 | 16.9 |
| 52.3 to 54.9 | 0.8 | 4.9 | 13.3 | 22.3 | 32.1 | 16.0 |
| 54.9 to 57.5 | 1.0 | 7.0 | 17.0 | 32.9 | 46.0 | 22.6 |
| 57.5 to 60.2 | 0.8 | 5.9 | 15.5 | 28.2 | 41.3 | 19.5 |
| 60.2 to 62.8 | 0.7 | 7.5 | 19.9 | 33.8 | 51.9 | 24.1 |
| 62.8 to 65.4 | 0.9 | 8.4 | 22.4 | 37.4 | 58.9 | 26.9 |
| 65.4 to 68.0 | 0.5 | 4.7 | 13.1 | 22.5 | 33.5 | 15.6 |
| 68.0 to 70.6 | 0.7 | 5.4 | 13.7 | 24.0 | 39.2 | 17.2 |
| 70.6 to 73.2 | 1.2 | 6.2 | 16.5 | 29.9 | 46.1 | 20.5 |
| 73.2 to 75.8 | 1.2 | 5.5 | 15.6 | 26.8 | 43.3 | 18.5 |
| 75.8 to 78.5 | 1.9 | 8.3 | 23.2 | 40.2 | 69.0 | 28.2 |
| 78.5 to 81.1 | 0.8 | 3.6 | 8.9 | 17.9 | 28.3 | 11.7 |
| 81.1 to 83.7 | 0.3 | 1.2 | 3.8 | 6.0 | 10.1 | 4.3 |
| 83.7 to 86.3 | 0.0 | 0.2 | 0.3 | 0.8 | 1.1 | 0.5 |
| 86.3 to 88.9 | 0.2 | 0.9 | 2.3 | 4.3 | 6.6 | 2.9 |
| 88.9 to 91.5 | 0.4 | 1.5 | 3.6 | 7.0 | 9.8 | 4.5 |
| 91.5 to 94.1 | 0.5 | 2.0 | 5.4 | 10.2 | 14.1 | 6.5 |
| 94.1 to 96.8 | 0.6 | 2.2 | 5.8 | 10.3 | 15.7 | 6.9 |
| 96.8 to 99.4 | 0.4 | 1.5 | 4.1 | 7.1 | 11.0 | 4.7 |
| 99.4 to 102.0 | 0.3 | 1.1 | 2.8 | 5.2 | 7.1 | 3.2 |
| 102.0 to 104.6 | 0.2 | 0.9 | 2.6 | 4.2 | 6.1 | 2.7 |
| 104.6 to 107.2 | 0.0 | 0.0 | 0.0 | 0.3 | 0.3 | 0.1 |

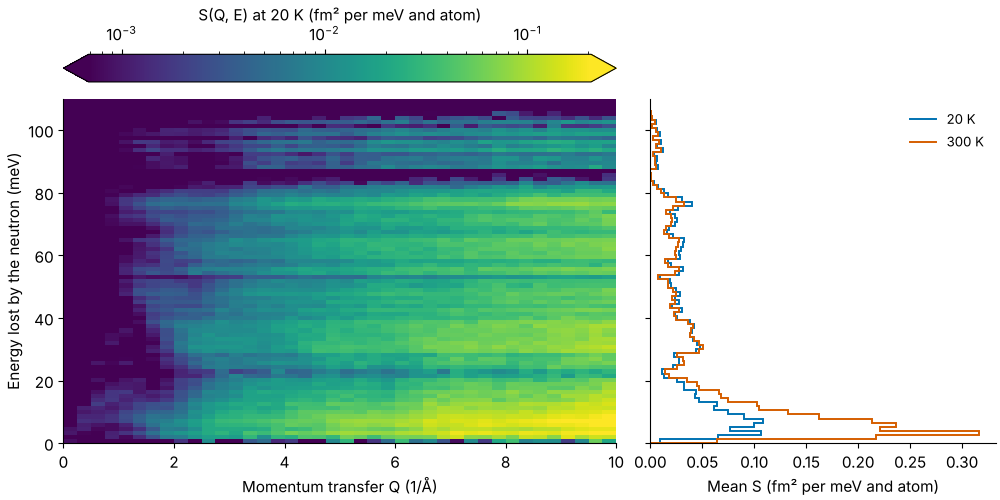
The coherent one-phonon scattering by a powder of S6 at 20 K (left, on a logarithmic scale), and its mean over Q from 2 to 10 1/Å at two temperatures (right). The speckle comes from sampling 100 vectors in each shell of Q.

These are the peaks of the mean spectrum at 20 K. A peak is a bin, 1.31 meV wide, that stands over three combined standard errors above the dip between it and any higher one. The search starts after the first bin that lies wholly above 0.1 THz, and at most the ten highest are listed.

| Energy (meV) | THz | S (fm² per meV and atom) | Standard error of S over ten batches of directions |
| --- | --- | --- | --- |
| 3.3 | 0.79 | 0.1069 | ±0.0026 |
| 7.2 | 1.74 | 0.1083 | ±0.0008 |
| 25.5 | 6.17 | 0.0279 | ±0.0005 |
| 30.7 | 7.43 | 0.0478 | ±0.0009 |
| 37.3 | 9.01 | 0.0418 | ±0.0009 |
| 42.5 | 10.28 | 0.0303 | ±0.0006 |
| 47.7 | 11.54 | 0.0289 | ±0.0002 |
| 55.6 | 13.44 | 0.0316 | ±0.0007 |
| 64.7 | 15.65 | 0.0323 | ±0.0003 |
| 76.5 | 18.50 | 0.0399 | ±0.0007 |

### Limits

As a test, six supercells were drawn from the harmonic phonons' own distribution of displacements, with zero-point motion. This is the rms force that the harmonic constants miss in them, as a share of the whole, at the first of 100, 300 and 600 K where it passes 40%. The test's supercell is smaller than the phonons', and has harmonic constants of its own. A large share need not shift an element's mean frequency much.

| T (K) | All atoms of S6 | Li | O | Rb | Ag | Sb | Tl |
| --- | --- | --- | --- | --- | --- | --- | --- |
| 300 | 22% | 34% | 21% | 26% | 46% | 20% | 54% |

The bars cover the sampling alone. Incoherent scattering, absorption, scattering by several phonons and the modes' widths are left out, as is which Q and E an instrument can reach. With the force constants interpolated between the supercell's own wave vectors, S6 has imaginary modes down to 0.57i THz, which are left out of any sum that meets them. At q = (−1/12, 1/6, 1/12) in the conventional cell's reciprocal axes, interpolation gives 0.57i THz, and a supercell that holds that wave vector gives 0.42 THz. So that mode is an artefact of the interpolation. False softness tends to overstate the atoms' thermal motion, and makes other values that hang on the lowest modes less sure. For Tl in S6 54% of the rms force isn't harmonic at 300 K, so that element's motion is rough from there. No separate long-range electric term is added to the phonons, so the splitting of longitudinal from transverse optical modes is missing at Γ and rough near it.

## Powder patterns and thermal motion of polymorph S6

DFT here is VASP in r²SCAN+rVV10.

The phonons here are calculated in the learned interatomic potential that was used for the structure search.

A powder pattern is how a laboratory would recognise the phase. The lines' places follow from the cell by Bragg's law, λ = 2d sin θ, and their strengths from the structure factor F = Σ f·exp(−2π² g·U·g)·exp(2πi g·r), summed over the atoms. Here g is the reciprocal vector of length 1/d, r an atom's place, U its tensor of mean square displacements, and f its scattering strength. For X-rays f starts at the atomic number and falls with sin θ/λ, and for neutrons it's a fixed length, which doesn't grow with the atomic number. Both come from standard tables for neutral, natural atoms. The wavelength is set to λ = 1.5406 Å (copper Kα₁) throughout.

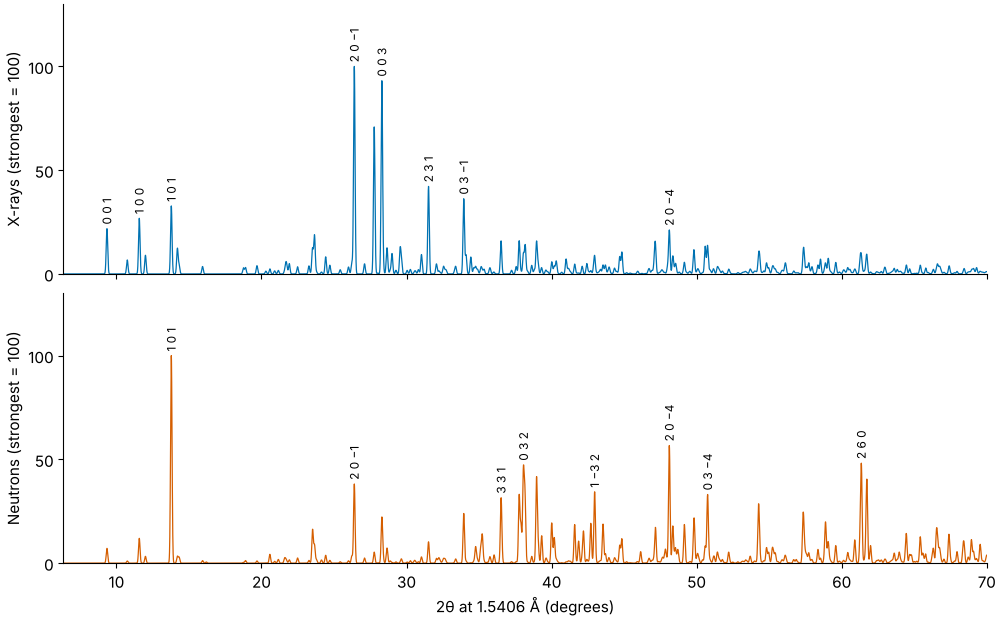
The calculated powder pattern of S6, for X-rays (top) and neutrons (bottom). Lines are given a full width of 0.12°, and some strong peaks are labelled, in the conventional cell of S6, by the reflection that adds the most at their top.

### Polymorph S6

DFT's static cell, in P1, has a = 8.478, b = 9.068 and c = 9.547 Å, with α = 86.8°, β = 81.1° and γ = 64.8°. The thermal strain comes from the learned potential's phonons in twelve strained cells. To first order it is the elastic compliance times Σ E·γ/V, where E is a mode's energy with its zero-point part, γ its Grüneisen tensor and V the volume. At 300 K that gives 0.77%, 0.34% and 0.29% along a, b and c. The cell then has a = 8.543, b = 9.099 and c = 9.574 Å, with α = 86.6°, β = 80.9° and γ = 64.7°, which is 1.2% larger in volume. The fractional coordinates are left as DFT's.

#### Thermal motion

An atom of mass m has U = Σ E·e·e*/(m·ω²), averaged over the mesh's wave vectors and summed over the branches, where E is a mode's energy with its zero-point part and e the atom's part of its eigenvector. These come from the learned potential's harmonic phonons, on a mesh of 8×8×6. A finite mesh misses a little of the longest waves' motion. At 300 K the distinct sites have the following, in Å², with B = 8π²U for the mean.

| Element and Wyckoff letter | x | y | z | Least U | Middle | Greatest | Mean U | B |
| --- | --- | --- | --- | --- | --- | --- | --- | --- |
| Li a | 0.0148 | 0.9803 | 0.2576 | 0.0091 | 0.0113 | 0.0166 | 0.0123 | 0.97 |
| Li a | 0.6231 | 0.4506 | 0.6308 | 0.0091 | 0.0110 | 0.0159 | 0.0120 | 0.95 |
| O a | 0.8380 | 0.0443 | 0.4364 | 0.0055 | 0.0066 | 0.0082 | 0.0068 | 0.53 |
| O a | 0.2236 | 0.9516 | 0.5566 | 0.0053 | 0.0068 | 0.0109 | 0.0077 | 0.61 |
| O a | 0.8945 | 0.1986 | 0.2040 | 0.0041 | 0.0071 | 0.0150 | 0.0087 | 0.69 |
| O a | 0.4026 | 0.1981 | 0.7754 | 0.0056 | 0.0072 | 0.0101 | 0.0077 | 0.60 |
| O a | 0.8302 | 0.0756 | 0.9548 | 0.0052 | 0.0070 | 0.0110 | 0.0077 | 0.61 |
| O a | 0.5445 | 0.3220 | 0.5463 | 0.0041 | 0.0075 | 0.0186 | 0.0101 | 0.80 |
| O a | 0.1448 | 0.2785 | 0.0351 | 0.0053 | 0.0070 | 0.0083 | 0.0069 | 0.54 |
| O a | 0.5724 | 0.1586 | 0.2831 | 0.0052 | 0.0080 | 0.0110 | 0.0081 | 0.64 |
| O a | 0.0772 | 0.4896 | 0.7922 | 0.0043 | 0.0085 | 0.0117 | 0.0082 | 0.65 |
| O a | 0.8228 | 0.3840 | 0.4541 | 0.0057 | 0.0068 | 0.0085 | 0.0070 | 0.55 |
| O a | 0.2276 | 0.2796 | 0.5570 | 0.0053 | 0.0068 | 0.0104 | 0.0075 | 0.60 |
| O a | 0.8989 | 0.5276 | 0.2054 | 0.0040 | 0.0091 | 0.0165 | 0.0099 | 0.78 |
| O a | 0.4122 | 0.5286 | 0.7696 | 0.0054 | 0.0064 | 0.0090 | 0.0070 | 0.55 |
| O a | 0.8248 | 0.4107 | 0.9566 | 0.0054 | 0.0071 | 0.0104 | 0.0076 | 0.60 |
| O a | 0.5439 | 0.6540 | 0.5445 | 0.0043 | 0.0075 | 0.0172 | 0.0097 | 0.76 |
| O a | 0.1480 | 0.6118 | 0.0318 | 0.0054 | 0.0072 | 0.0086 | 0.0071 | 0.56 |
| O a | 0.5761 | 0.4897 | 0.2808 | 0.0053 | 0.0082 | 0.0111 | 0.0082 | 0.65 |
| O a | 0.0794 | 0.8231 | 0.7921 | 0.0043 | 0.0082 | 0.0122 | 0.0082 | 0.65 |
| O a | 0.8318 | 0.7125 | 0.4357 | 0.0053 | 0.0066 | 0.0089 | 0.0070 | 0.55 |
| O a | 0.2208 | 0.6152 | 0.5618 | 0.0055 | 0.0068 | 0.0124 | 0.0082 | 0.65 |
| O a | 0.8998 | 0.8657 | 0.2045 | 0.0040 | 0.0069 | 0.0156 | 0.0088 | 0.70 |
| O a | 0.4033 | 0.8619 | 0.7744 | 0.0053 | 0.0069 | 0.0102 | 0.0075 | 0.59 |
| O a | 0.8232 | 0.7424 | 0.9719 | 0.0053 | 0.0070 | 0.0086 | 0.0070 | 0.55 |
| O a | 0.5449 | 0.9874 | 0.5414 | 0.0042 | 0.0095 | 0.0193 | 0.0110 | 0.87 |
| O a | 0.1376 | 0.9486 | 0.0504 | 0.0053 | 0.0066 | 0.0088 | 0.0069 | 0.55 |
| O a | 0.5705 | 0.8257 | 0.2802 | 0.0054 | 0.0086 | 0.0108 | 0.0083 | 0.65 |
| O a | 0.0811 | 0.1512 | 0.7896 | 0.0044 | 0.0078 | 0.0114 | 0.0079 | 0.62 |
| Rb a | 0.4869 | 0.3032 | 0.0106 | 0.0113 | 0.0132 | 0.0259 | 0.0168 | 1.33 |
| Rb a | 0.2277 | 0.1473 | 0.3062 | 0.0098 | 0.0163 | 0.0359 | 0.0207 | 1.63 |
| Rb a | 0.4909 | 0.7080 | 0.0294 | 0.0118 | 0.0142 | 0.0275 | 0.0179 | 1.41 |
| Ag a | 0.8946 | 0.0549 | 0.6661 | 0.0095 | 0.0215 | 0.0325 | 0.0212 | 1.67 |
| Ag a | 0.9243 | 0.3915 | 0.6632 | 0.0077 | 0.0187 | 0.0240 | 0.0168 | 1.33 |
| Sb a | 0.9861 | 0.1794 | 0.9955 | 0.0031 | 0.0038 | 0.0076 | 0.0048 | 0.38 |
| Sb a | 0.6974 | 0.2710 | 0.3630 | 0.0030 | 0.0038 | 0.0076 | 0.0048 | 0.38 |
| Sb a | 0.3108 | 0.4060 | 0.6688 | 0.0031 | 0.0038 | 0.0082 | 0.0050 | 0.40 |
| Sb a | 0.9862 | 0.5097 | 0.0002 | 0.0031 | 0.0038 | 0.0072 | 0.0047 | 0.37 |
| Sb a | 0.6987 | 0.6044 | 0.3594 | 0.0031 | 0.0039 | 0.0087 | 0.0052 | 0.41 |
| Sb a | 0.3086 | 0.7434 | 0.6643 | 0.0030 | 0.0039 | 0.0086 | 0.0052 | 0.41 |
| Sb a | 0.9853 | 0.8435 | 0.9964 | 0.0031 | 0.0037 | 0.0077 | 0.0048 | 0.38 |
| Sb a | 0.6968 | 0.9364 | 0.3595 | 0.0031 | 0.0039 | 0.0083 | 0.0051 | 0.40 |
| Sb a | 0.3199 | 0.0699 | 0.6693 | 0.0031 | 0.0039 | 0.0086 | 0.0052 | 0.41 |
| Tl a | 0.1525 | 0.5661 | 0.3160 | 0.0104 | 0.0155 | 0.0318 | 0.0192 | 1.52 |
| Tl a | 0.7754 | 0.7753 | 0.7005 | 0.0089 | 0.0224 | 0.0692 | 0.0335 | 2.65 |

| T (K) | Mean U of Li | Mean U of O | Mean U of Rb | Mean U of Ag | Mean U of Sb | Mean U of Tl |
| --- | --- | --- | --- | --- | --- | --- |
| 0 | 0.0059 | 0.0030 | 0.0027 | 0.0023 | 0.0009 | 0.0020 |
| 100 | 0.0071 | 0.0041 | 0.0066 | 0.0067 | 0.0019 | 0.0090 |
| 200 | 0.0094 | 0.0059 | 0.0124 | 0.0128 | 0.0034 | 0.0176 |
| 300 | 0.0122 | 0.0080 | 0.0184 | 0.0190 | 0.0050 | 0.0264 |
| 400 | 0.0152 | 0.0103 | 0.0245 | 0.0252 | 0.0066 | 0.0351 |
| 600 | 0.0217 | 0.0149 | 0.0366 | 0.0378 | 0.0098 | 0.0526 |
| 900 | 0.0318 | 0.0220 | 0.0549 | 0.0566 | 0.0147 | 0.0789 |

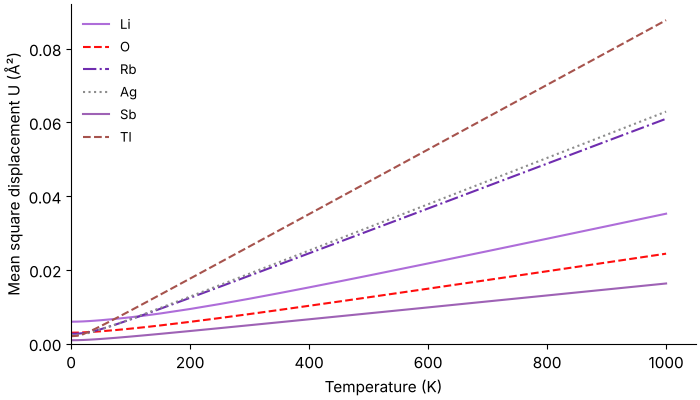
The harmonic mean square displacement along one direction in S6, averaged over directions and over each element's atoms. What remains at 0 K is zero-point motion.

#### The strongest X-ray line, worked through

For 2 0 −1, d = 3.3735 Å, so 2θ = 26.40° and sin θ/λ = 0.1482 per Å. Each element's sum is over its atoms in the calculated cell of 45, and holds their phases and thermal factors.

| Element | f (electrons) | Sum, real part | Imaginary part |
| --- | --- | --- | --- |
| Li | 1.91 | −0.601 | −1.623 |
| O | 6.50 | −0.740 | −0.526 |
| Rb | 31.75 | 2.447 | 0.255 |
| Ag | 41.26 | 1.075 | 1.570 |
| Sb | 44.17 | 8.710 | −0.598 |
| Tl | 73.05 | 1.540 | −0.841 |

Adding f times each sum gives |F| = 613.6 electrons. The line's strength is |F|² times the number of equivalent reflections, 2, times the Lorentz and polarisation factor (1 + cos²2θ)/(sin²θ·cos θ) = 35.5. Neutrons have the same form without the factor 1 + cos²2θ.

#### Lines

From 2θ = 3.1° to 70°, 255 distinct reflections reach 1% of the strongest for X-rays or for neutrons. These are the 150 strongest. Reflections that overlap are listed apart.

| h k l | d (Å) | 2θ (°) | Equivalents | X-ray F (electrons) | X-ray strength (strongest = 100) | Neutron F (fm) | Neutron strength (strongest = 100) |
| --- | --- | --- | --- | --- | --- | --- | --- |
| 0 0 1 | 9.4538 | 9.35 | 2 | 99.0 | 21.9 | 12.9 | 7.1 |
| 0 1 0 | 8.2242 | 10.75 | 2 | 63.3 | 6.7 | 5.6 | 1.0 |
| 1 0 0 | 7.6384 | 11.58 | 2 | 136.0 | 26.8 | 20.6 | 12.0 |
| 1 1 0 | 7.3689 | 12.00 | 2 | 81.8 | 9.0 | 11.2 | 3.3 |
| 1 0 1 | 6.4195 | 13.78 | 2 | 179.6 | 32.8 | 71.0 | 100.0 |
| 0 1 −1 | 6.2312 | 14.20 | 2 | 70.8 | 4.8 | 7.8 | 1.1 |
| 1 1 1 | 6.2304 | 14.20 | 2 | 87.9 | 7.4 | 10.6 | 2.1 |
| 0 1 1 | 6.1789 | 14.32 | 2 | 65.9 | 4.1 | 12.3 | 2.8 |
| 1 0 −1 | 5.5563 | 15.94 | 2 | 68.9 | 3.6 | 9.1 | 1.2 |
| 0 0 2 | 4.7269 | 18.76 | 2 | 73.3 | 2.9 | 5.7 | 0.4 |
| 1 −1 0 | 4.6916 | 18.90 | 2 | 76.0 | 3.1 | 10.8 | 1.2 |
| 1 2 0 | 4.5055 | 19.69 | 2 | 90.2 | 4.0 | 10.4 | 1.1 |
| 1 0 2 | 4.3125 | 20.58 | 2 | 74.0 | 2.4 | 21.7 | 4.3 |
| 2 1 1 | 4.0959 | 21.68 | 2 | 104.3 | 4.4 | 13.8 | 1.6 |
| 0 1 2 | 4.0832 | 21.75 | 2 | 84.3 | 2.8 | 7.9 | 0.5 |
| −1 1 1 | 4.0521 | 21.92 | 2 | 112.5 | 5.0 | 14.1 | 1.6 |
| 1 2 −1 | 3.9505 | 22.49 | 2 | 96.4 | 3.5 | 18.1 | 2.5 |
| 2 0 0 | 3.8192 | 23.27 | 2 | 105.9 | 3.9 | 13.6 | 1.3 |
| 1 0 −2 | 3.7791 | 23.52 | 2 | 167.9 | 9.5 | 47.2 | 15.5 |
| 0 2 1 | 3.7591 | 23.65 | 2 | 186.8 | 11.7 | 28.6 | 5.6 |
| 1 1 −2 | 3.7567 | 23.66 | 2 | 145.5 | 7.1 | 20.8 | 3.0 |
| 2 1 −1 | 3.6413 | 24.43 | 2 | 162.5 | 8.3 | 24.2 | 3.8 |
| 2 2 1 | 3.5999 | 24.71 | 2 | 117.5 | 4.2 | 14.6 | 1.3 |
| 2 1 2 | 3.4246 | 26.00 | 2 | 110.4 | 3.3 | 14.1 | 1.1 |
| 1 2 2 | 3.3949 | 26.23 | 2 | 143.2 | 5.5 | 24.5 | 3.4 |
| 2 0 −1 | 3.3735 | 26.40 | 2 | 613.6 | 100.0 | 82.6 | 38.1 |
| 2 2 −1 | 3.2873 | 27.10 | 2 | 139.4 | 4.9 | 21.5 | 2.5 |
| 2 0 2 | 3.2098 | 27.77 | 2 | 545.1 | 70.9 | 32.4 | 5.3 |
| 0 0 3 | 3.1513 | 28.30 | 2 | 633.8 | 92.0 | 66.3 | 21.5 |
| 1 2 −2 | 3.1424 | 28.38 | 2 | 128.6 | 3.8 | 22.8 | 2.5 |
| 0 2 −2 | 3.1156 | 28.63 | 2 | 128.8 | 3.7 | 20.8 | 2.1 |
| 1 −2 0 | 3.1114 | 28.67 | 2 | 191.7 | 8.2 | 32.0 | 4.9 |
| 1 0 3 | 3.0765 | 29.00 | 2 | 211.8 | 9.8 | 7.9 | 0.3 |
| 1 3 0 | 3.0196 | 29.56 | 2 | 233.7 | 11.4 | 3.0 | 0.0 |
| 2 −1 0 | 3.0102 | 29.65 | 2 | 154.7 | 5.0 | 18.9 | 1.6 |
| 2 3 0 | 2.8799 | 31.03 | 2 | 222.9 | 9.4 | 27.0 | 3.0 |
| 1 3 −1 | 2.8367 | 31.51 | 2 | 208.6 | 7.9 | 20.3 | 1.6 |
| 2 3 1 | 2.8365 | 31.52 | 2 | 434.0 | 34.3 | 46.5 | 8.6 |
| 3 1 0 | 2.7895 | 32.06 | 2 | 166.1 | 4.8 | 24.1 | 2.3 |
| 3 2 0 | 2.7488 | 32.55 | 2 | 142.5 | 3.4 | 22.2 | 1.9 |
| 0 3 −1 | 2.6390 | 33.94 | 2 | 483.4 | 36.2 | 82.9 | 23.9 |
| 0 3 1 | 2.6270 | 34.10 | 2 | 208.8 | 6.7 | 11.5 | 0.5 |
| 1 3 2 | 2.6027 | 34.43 | 2 | 233.0 | 8.2 | 7.4 | 0.2 |
| 3 1 2 | 2.5878 | 34.64 | 2 | 139.2 | 2.9 | 16.0 | 0.9 |
| 2 3 2 | 2.5786 | 34.76 | 2 | 153.0 | 3.4 | 48.4 | 7.8 |
| 3 0 1 | 2.5544 | 35.10 | 2 | 75.6 | 0.8 | 42.4 | 5.9 |
| 3 0 0 | 2.5461 | 35.22 | 2 | 99.3 | 1.4 | 63.8 | 13.3 |
| 1 3 −2 | 2.4903 | 36.04 | 2 | 59.3 | 0.5 | 34.7 | 3.8 |
| 3 3 1 | 2.4589 | 36.51 | 2 | 345.6 | 15.8 | 94.6 | 27.2 |
| 3 3 0 | 2.4563 | 36.55 | 2 | 40.2 | 0.2 | 42.5 | 5.5 |
| 3 0 2 | 2.3930 | 37.56 | 2 | 169.5 | 3.6 | 15.5 | 0.7 |
| 0 3 −2 | 2.3802 | 37.76 | 2 | 360.7 | 16.0 | 106.1 | 32.2 |
| 3 0 −1 | 2.3727 | 37.89 | 2 | 93.1 | 1.1 | 78.7 | 17.6 |
| 0 0 4 | 2.3634 | 38.04 | 2 | 60.3 | 0.4 | 78.9 | 17.6 |
| 0 3 2 | 2.3627 | 38.05 | 2 | 274.2 | 9.1 | 92.2 | 24.0 |
| 1 0 4 | 2.3576 | 38.14 | 2 | 16.2 | 0.0 | 83.6 | 19.6 |
| 2 3 −2 | 2.3553 | 38.18 | 2 | 334.7 | 13.4 | 74.7 | 15.7 |
| 2 −2 1 | 2.3290 | 38.63 | 2 | 188.5 | 4.1 | 34.5 | 3.3 |
| 3 3 2 | 2.3098 | 38.96 | 2 | 367.2 | 15.4 | 122.8 | 40.8 |
| 3 3 −1 | 2.3035 | 39.07 | 2 | 200.2 | 4.6 | 58.6 | 9.2 |
| 1 −3 0 | 2.2898 | 39.32 | 2 | 131.3 | 1.9 | 68.3 | 12.4 |
| 1 −3 1 | 2.2519 | 40.01 | 2 | 208.4 | 4.7 | 83.7 | 18.1 |
| 2 3 3 | 2.2424 | 40.18 | 2 | 183.5 | 3.6 | 68.9 | 12.2 |
| 1 3 3 | 2.2352 | 40.32 | 2 | 237.9 | 6.0 | 24.5 | 1.5 |
| −1 3 1 | 2.1999 | 40.99 | 2 | 260.9 | 7.0 | 15.2 | 0.6 |
| 1 0 −4 | 2.1697 | 41.59 | 2 | 213.1 | 4.5 | 87.7 | 18.5 |
| 2 0 4 | 2.1563 | 41.86 | 2 | 53.1 | 0.3 | 66.3 | 10.5 |
| −1 2 3 | 2.1442 | 42.11 | 2 | 196.2 | 3.7 | 34.1 | 2.7 |
| 3 0 3 | 2.1398 | 42.20 | 2 | 8.8 | 0.0 | 79.7 | 14.9 |
| 1 3 −3 | 2.1291 | 42.42 | 2 | 186.2 | 3.3 | 16.9 | 0.7 |
| 3 0 −2 | 2.1158 | 42.70 | 2 | 131.3 | 1.6 | 91.4 | 19.2 |
| 1 −3 2 | 2.1033 | 42.97 | 2 | 296.0 | 8.1 | 122.0 | 33.8 |
| 3 3 3 | 2.0768 | 43.54 | 2 | 214.5 | 4.1 | 89.2 | 17.7 |
| 3 3 −2 | 2.0692 | 43.71 | 2 | 204.6 | 3.7 | 45.0 | 4.5 |
| −2 2 2 | 2.0261 | 44.69 | 2 | 196.2 | 3.2 | 32.4 | 2.2 |
| 2 3 −3 | 2.0258 | 44.70 | 2 | 242.8 | 5.0 | 54.1 | 6.2 |
| 4 3 0 | 2.0195 | 44.84 | 2 | 348.3 | 10.1 | 69.7 | 10.2 |
| 4 3 2 | 1.9658 | 46.14 | 2 | 14.7 | 0.0 | 52.4 | 5.5 |
| 4 0 1 | 1.9275 | 47.11 | 2 | 330.8 | 8.2 | 29.9 | 1.7 |
| 2 3 4 | 1.9255 | 47.16 | 2 | 356.9 | 9.5 | 91.2 | 16.1 |
| 1 0 5 | 1.9016 | 47.79 | 2 | 95.3 | 0.7 | 39.0 | 2.9 |
| 1 −3 3 | 1.8991 | 47.86 | 2 | 23.8 | 0.0 | 52.5 | 5.2 |
| 0 0 5 | 1.8908 | 48.08 | 2 | 15.8 | 0.0 | 45.3 | 3.8 |
| 2 0 −4 | 1.8895 | 48.12 | 2 | 533.6 | 20.3 | 168.0 | 52.8 |
| 2 −3 0 | 1.8809 | 48.35 | 2 | 338.2 | 8.1 | 96.6 | 17.3 |
| 3 0 4 | 1.8747 | 48.52 | 2 | 192.1 | 2.6 | 54.9 | 5.5 |
| 2 −3 1 | 1.8729 | 48.57 | 2 | 210.9 | 3.1 | 37.2 | 2.5 |
| 4 0 2 | 1.8683 | 48.70 | 2 | 47.3 | 0.2 | 59.2 | 6.4 |
| 3 0 −3 | 1.8521 | 49.15 | 2 | 284.6 | 5.5 | 101.5 | 18.6 |
| 3 3 4 | 1.8299 | 49.79 | 2 | 317.0 | 6.6 | 64.8 | 7.4 |
| 4 3 3 | 1.8284 | 49.83 | 2 | 304.7 | 6.1 | 95.2 | 16.0 |
| 4 0 −1 | 1.8207 | 50.06 | 2 | 88.8 | 0.5 | 42.0 | 3.1 |
| 2 0 5 | 1.8029 | 50.59 | 2 | 431.5 | 11.8 | 60.3 | 6.3 |
| 0 3 −4 | 1.7976 | 50.75 | 2 | 444.9 | 12.5 | 125.4 | 26.9 |
| 2 −3 2 | 1.7965 | 50.78 | 2 | 134.4 | 1.1 | 64.4 | 7.1 |
| 1 0 −5 | 1.7756 | 51.42 | 2 | 180.8 | 2.0 | 50.9 | 4.3 |
| 4 0 3 | 1.7509 | 52.20 | 2 | 161.0 | 1.5 | 51.6 | 4.3 |
| 5 3 1 | 1.6892 | 54.26 | 2 | 321.3 | 5.6 | 119.3 | 21.8 |
| 1 −3 4 | 1.6882 | 54.30 | 2 | 233.4 | 2.9 | 65.7 | 6.6 |
| 4 0 −2 | 1.6867 | 54.35 | 2 | 330.9 | 5.9 | 48.8 | 3.6 |
| 2 −3 3 | 1.6736 | 54.81 | 2 | 295.8 | 4.6 | 64.9 | 6.4 |
| 5 3 0 | 1.6692 | 54.97 | 2 | 222.0 | 2.6 | 56.0 | 4.7 |
| 4 3 4 | 1.6624 | 55.21 | 2 | 181.8 | 1.7 | 58.0 | 5.0 |
| 2 3 5 | 1.6599 | 55.30 | 2 | 205.6 | 2.2 | 47.6 | 3.4 |
| 5 3 2 | 1.6567 | 55.42 | 2 | 198.8 | 2.0 | 54.3 | 4.4 |
| 3 0 5 | 1.6373 | 56.13 | 2 | 245.3 | 3.0 | 29.3 | 1.2 |
| 3 3 5 | 1.6058 | 57.33 | 2 | 284.6 | 3.9 | 111.6 | 17.5 |
| 4 0 4 | 1.6049 | 57.37 | 2 | 295.8 | 4.2 | 49.0 | 3.4 |
| −1 3 4 | 1.6041 | 57.40 | 2 | 322.9 | 5.0 | 56.8 | 4.5 |
| 5 3 −1 | 1.6018 | 57.49 | 2 | 168.4 | 1.3 | 49.3 | 3.4 |
| 3 3 −4 | 1.5995 | 57.58 | 2 | 248.6 | 2.9 | 50.3 | 3.5 |
| 4 3 −3 | 1.5958 | 57.72 | 2 | 328.8 | 5.1 | 58.6 | 4.8 |
| 1 0 6 | 1.5900 | 57.96 | 2 | 254.0 | 3.0 | 30.3 | 1.3 |
| 5 3 3 | 1.5798 | 58.36 | 2 | 273.2 | 3.4 | 64.1 | 5.6 |
| 0 0 6 | 1.5756 | 58.53 | 2 | 395.7 | 7.1 | 41.9 | 2.4 |
| 1 3 −5 | 1.5686 | 58.82 | 2 | 174.0 | 1.4 | 52.9 | 3.8 |
| 3 −3 1 | 1.5670 | 58.89 | 2 | 291.1 | 3.8 | 113.1 | 17.2 |
| 3 −3 0 | 1.5639 | 59.02 | 2 | 168.3 | 1.3 | 50.5 | 3.4 |
| 0 3 −5 | 1.5627 | 59.07 | 2 | 279.4 | 3.5 | 52.0 | 3.6 |
| −2 3 3 | 1.5623 | 59.08 | 2 | 274.1 | 3.4 | 59.3 | 4.7 |
| 0 3 5 | 1.5503 | 59.59 | 2 | 303.2 | 4.0 | 72.8 | 7.0 |
| 2 −3 4 | 1.5311 | 60.41 | 2 | 260.5 | 2.9 | 60.1 | 4.7 |
| 5 0 2 | 1.5204 | 60.88 | 2 | 156.3 | 1.0 | 64.8 | 5.4 |
| −3 3 1 | 1.5198 | 60.91 | 2 | 113.8 | 0.5 | 66.6 | 5.7 |
| 2 3 −5 | 1.5116 | 61.27 | 2 | 394.2 | 6.4 | 97.9 | 12.2 |
| 2 6 0 | 1.5098 | 61.36 | 2 | 414.9 | 7.1 | 186.9 | 44.3 |
| 5 3 −2 | 1.5025 | 61.69 | 2 | 312.2 | 4.0 | 91.2 | 10.5 |
| 3 6 1 | 1.5013 | 61.74 | 2 | 365.7 | 5.4 | 159.1 | 31.8 |
| 1 −3 5 | 1.4959 | 61.98 | 2 | 150.2 | 0.9 | 81.5 | 8.3 |
| 5 0 3 | 1.4614 | 63.62 | 2 | 231.4 | 2.0 | 56.4 | 3.8 |
| 4 0 5 | 1.4545 | 63.96 | 2 | 145.5 | 0.8 | 64.8 | 5.0 |
| 2 3 6 | 1.4455 | 64.40 | 2 | 7.8 | 0.0 | 55.5 | 3.6 |
| −3 3 2 | 1.4444 | 64.46 | 2 | 334.2 | 4.1 | 100.3 | 11.9 |
| 1 6 −1 | 1.4400 | 64.68 | 2 | 230.0 | 1.9 | 51.4 | 3.1 |
| 3 0 6 | 1.4375 | 64.80 | 2 | 59.1 | 0.1 | 56.8 | 3.8 |
| 1 3 6 | 1.4256 | 65.41 | 2 | 291.7 | 3.0 | 98.1 | 11.1 |
| 6 3 2 | 1.4082 | 66.32 | 2 | 197.3 | 1.4 | 69.0 | 5.4 |
| 6 3 0 | 1.4045 | 66.52 | 2 | 133.8 | 0.6 | 96.7 | 10.6 |
| 1 6 2 | 1.4036 | 66.57 | 2 | 280.6 | 2.7 | 78.0 | 6.9 |
| 4 6 −1 | 1.4025 | 66.63 | 2 | 280.2 | 2.7 | 68.8 | 5.3 |
| 3 6 −2 | 1.4005 | 66.74 | 2 | 276.2 | 2.6 | 70.4 | 5.6 |
| 5 3 −3 | 1.3886 | 67.38 | 2 | 150.2 | 0.8 | 90.6 | 9.1 |
| 2 6 3 | 1.3881 | 67.41 | 2 | 293.5 | 2.9 | 59.1 | 3.9 |
| 5 0 4 | 1.3785 | 67.95 | 2 | 189.4 | 1.2 | 71.1 | 5.5 |
| 0 3 −6 | 1.3711 | 68.36 | 2 | 83.5 | 0.2 | 77.9 | 6.6 |
| 1 3 −6 | 1.3698 | 68.43 | 2 | 157.1 | 0.8 | 69.4 | 5.2 |
| 0 3 6 | 1.3611 | 68.94 | 2 | 134.8 | 0.6 | 96.5 | 10.0 |
| 6 3 −1 | 1.3585 | 69.08 | 2 | 220.7 | 1.6 | 65.6 | 4.6 |
| −3 3 3 | 1.3507 | 69.54 | 2 | 109.9 | 0.4 | 86.6 | 8.0 |
| 4 3 6 | 1.3430 | 70.00 | 2 | 169.7 | 0.9 | 57.8 | 3.5 |

### Limits

As a test, six supercells were drawn from the harmonic phonons' own distribution of displacements, with zero-point motion. This is the rms force that the harmonic constants miss in them, as a share of the whole, at the first of 100, 300 and 600 K where it passes 40%. The test's supercell is smaller than the phonons', and has harmonic constants of its own. A large share need not shift an element's mean frequency much.

| T (K) | All atoms of S6 | Li | O | Rb | Ag | Sb | Tl |
| --- | --- | --- | --- | --- | --- | --- | --- |
| 300 | 22% | 34% | 21% | 26% | 46% | 20% | 54% |

Texture, absorption, anomalous scattering and diffuse scattering are left out. With the force constants interpolated between the supercell's own wave vectors, S6 has imaginary modes down to 0.57i THz, which are left out of any sum that meets them. At q = (−1/12, 1/6, 1/12) in the conventional cell's reciprocal axes, interpolation gives 0.57i THz, and a supercell that holds that wave vector gives 0.42 THz. So that mode is an artefact of the interpolation. False softness tends to overstate the atoms' thermal motion, and makes other values that hang on the lowest modes less sure. For Tl in S6 54% of the rms force isn't harmonic at 300 K, so that element's motion is rough from there. No separate long-range electric term is added to the phonons, so the splitting of longitudinal from transverse optical modes is missing at Γ and rough near it.

## Local structure and the atoms' vibrations of polymorph S6

The phonons here are calculated in the learned interatomic potential that was used for the structure search.

Total scattering and X-ray absorption fine structure see distances between atoms, blurred by vibration. Neighbours tend to move together, so the blur is less than their separate motions would give. For two atoms joined by the unit vector d, the mean square relative displacement is σ² = d·U₁·d + d·U₂·d − 2⟨(d·u₁)(d·u₂)⟩, where U is an atom's own mean square displacement and the last term is summed over all the phonons with their phases.

### Polymorph S6

The phonons are the learned potential's, from a supercell of 3240 atoms and a mesh of 8×8×6 wave vectors. Distances are those of its static structure, with no thermal expansion.

#### Near contacts

Each row is a set of contacts that symmetry makes equal, in the first shell of its two elements. Two elements are listed if their shortest distance is within 1.25 times the larger of their nearest-neighbour distances. A shell ends at the widest gap in their distances that begins within 1.35 times the shortest. σ² is in Å². The last column is the share of the two atoms' separate motion at 300 K that their moving together removes.

| Pair | Length (Å) | In the primitive cell | σ² at 20 K | σ² at 100 K | σ² at 200 K | σ² at 300 K | σ² at 450 K | σ² at 600 K | Correlation |
| --- | --- | --- | --- | --- | --- | --- | --- | --- | --- |
| Li–O | 1.822 | 1 | 0.0057 | 0.0058 | 0.0060 | 0.0066 | 0.0080 | 0.0097 | 65% |
| Li–O | 1.828 | 1 | 0.0059 | 0.0060 | 0.0062 | 0.0069 | 0.0084 | 0.0102 | 68% |
| Li–O | 1.853 | 1 | 0.0064 | 0.0065 | 0.0068 | 0.0077 | 0.0095 | 0.0117 | 66% |
| Li–O | 1.870 | 1 | 0.0066 | 0.0067 | 0.0071 | 0.0081 | 0.0101 | 0.0125 | 63% |
| Li–O | 1.930 | 1 | 0.0070 | 0.0070 | 0.0076 | 0.0087 | 0.0110 | 0.0137 | 49% |
| Li–O | 2.007 | 1 | 0.0083 | 0.0085 | 0.0096 | 0.0115 | 0.0152 | 0.0192 | 37% |
| Li–O | 2.043 | 1 | 0.0090 | 0.0093 | 0.0109 | 0.0134 | 0.0180 | 0.0229 | 31% |
| Li–O | 2.089 | 1 | 0.0090 | 0.0096 | 0.0118 | 0.0149 | 0.0203 | 0.0260 | 17% |
| Rb–Li | 2.901 | 1 | 0.0067 | 0.0084 | 0.0119 | 0.0158 | 0.0222 | 0.0289 | 36% |
| Li–Ag | 2.463 | 1 | 0.0056 | 0.0064 | 0.0079 | 0.0100 | 0.0134 | 0.0172 | 49% |
| Rb–O | 2.720 | 1 | 0.0039 | 0.0053 | 0.0080 | 0.0110 | 0.0158 | 0.0207 | 45% |
| Rb–O | 2.744 | 1 | 0.0040 | 0.0052 | 0.0079 | 0.0108 | 0.0155 | 0.0203 | 42% |
| Rb–O | 2.768 | 1 | 0.0041 | 0.0061 | 0.0097 | 0.0136 | 0.0196 | 0.0258 | 41% |
| Rb–O | 2.778 | 1 | 0.0040 | 0.0054 | 0.0083 | 0.0115 | 0.0166 | 0.0217 | 41% |
| Rb–O | 2.845 | 1 | 0.0046 | 0.0061 | 0.0092 | 0.0128 | 0.0184 | 0.0242 | 35% |
| Rb–O | 2.846 | 1 | 0.0043 | 0.0059 | 0.0093 | 0.0129 | 0.0186 | 0.0245 | 35% |
| Rb–O | 2.898 | 1 | 0.0045 | 0.0068 | 0.0108 | 0.0153 | 0.0222 | 0.0292 | 26% |
| Rb–O | 2.900 | 1 | 0.0046 | 0.0065 | 0.0102 | 0.0143 | 0.0207 | 0.0272 | 31% |
| Rb–O | 2.930 | 1 | 0.0050 | 0.0081 | 0.0136 | 0.0194 | 0.0284 | 0.0375 | 25% |
| Rb–O | 2.939 | 1 | 0.0052 | 0.0085 | 0.0143 | 0.0205 | 0.0300 | 0.0396 | 27% |
| Rb–O | 2.940 | 1 | 0.0051 | 0.0079 | 0.0130 | 0.0185 | 0.0270 | 0.0357 | 33% |
| Rb–O | 2.946 | 1 | 0.0047 | 0.0071 | 0.0116 | 0.0164 | 0.0238 | 0.0314 | 26% |
| Rb–O | 2.970 | 1 | 0.0049 | 0.0081 | 0.0135 | 0.0193 | 0.0283 | 0.0373 | 23% |
| Rb–O | 2.977 | 1 | 0.0060 | 0.0088 | 0.0143 | 0.0203 | 0.0296 | 0.0391 | 36% |
| Rb–O | 2.991 | 1 | 0.0048 | 0.0075 | 0.0122 | 0.0173 | 0.0252 | 0.0332 | 18% |
| Rb–O | 2.992 | 1 | 0.0047 | 0.0070 | 0.0113 | 0.0160 | 0.0232 | 0.0306 | 25% |
| Rb–O | 3.047 | 1 | 0.0047 | 0.0071 | 0.0116 | 0.0164 | 0.0239 | 0.0315 | 17% |
| Rb–O | 3.118 | 1 | 0.0066 | 0.0134 | 0.0240 | 0.0350 | 0.0518 | 0.0686 | 20% |
| Ag–O | 2.310 | 1 | 0.0036 | 0.0050 | 0.0075 | 0.0103 | 0.0147 | 0.0192 | 47% |
| Ag–O | 2.315 | 1 | 0.0036 | 0.0047 | 0.0070 | 0.0095 | 0.0135 | 0.0177 | 50% |
| Ag–O | 2.353 | 1 | 0.0040 | 0.0050 | 0.0071 | 0.0097 | 0.0138 | 0.0180 | 59% |
| Ag–O | 2.370 | 1 | 0.0042 | 0.0056 | 0.0084 | 0.0115 | 0.0165 | 0.0217 | 53% |
| Ag–O | 2.377 | 1 | 0.0042 | 0.0056 | 0.0083 | 0.0114 | 0.0163 | 0.0214 | 58% |
| Ag–O | 2.386 | 1 | 0.0039 | 0.0047 | 0.0065 | 0.0087 | 0.0123 | 0.0160 | 63% |
| Ag–O | 2.562 | 1 | 0.0057 | 0.0097 | 0.0163 | 0.0234 | 0.0344 | 0.0454 | 27% |
| Ag–O | 2.565 | 1 | 0.0054 | 0.0083 | 0.0134 | 0.0191 | 0.0279 | 0.0368 | 39% |
| Ag–O | 2.746 | 1 | 0.0063 | 0.0101 | 0.0169 | 0.0243 | 0.0357 | 0.0472 | 6% |
| Ag–O | 2.788 | 1 | 0.0067 | 0.0110 | 0.0187 | 0.0269 | 0.0396 | 0.0524 | 5% |
| Sb–O | 1.934 | 1 | 0.0018 | 0.0018 | 0.0020 | 0.0023 | 0.0028 | 0.0034 | 74% |
| Sb–O | 1.943 | 1 | 0.0018 | 0.0018 | 0.0020 | 0.0022 | 0.0027 | 0.0033 | 74% |
| Sb–O | 1.950 | 1 | 0.0019 | 0.0019 | 0.0021 | 0.0024 | 0.0029 | 0.0036 | 75% |
| Sb–O | 1.956 | 1 | 0.0019 | 0.0019 | 0.0021 | 0.0024 | 0.0030 | 0.0037 | 75% |
| Sb–O | 1.963 | 1 | 0.0019 | 0.0020 | 0.0021 | 0.0024 | 0.0030 | 0.0036 | 73% |
| Sb–O | 1.965 | 1 | 0.0019 | 0.0019 | 0.0021 | 0.0024 | 0.0029 | 0.0035 | 72% |
| Sb–O | 1.965 | 1 | 0.0020 | 0.0021 | 0.0022 | 0.0024 | 0.0030 | 0.0036 | 79% |
| Sb–O | 1.965 | 1 | 0.0019 | 0.0020 | 0.0022 | 0.0025 | 0.0031 | 0.0038 | 72% |
| Sb–O | 1.969 | 1 | 0.0019 | 0.0020 | 0.0022 | 0.0025 | 0.0031 | 0.0038 | 71% |
| Sb–O | 1.971 | 1 | 0.0020 | 0.0020 | 0.0022 | 0.0025 | 0.0032 | 0.0039 | 72% |
| Sb–O | 1.973 | 1 | 0.0021 | 0.0021 | 0.0022 | 0.0025 | 0.0030 | 0.0037 | 78% |
| Sb–O | 1.973 | 1 | 0.0021 | 0.0021 | 0.0022 | 0.0025 | 0.0031 | 0.0038 | 78% |
| Sb–O | 1.974 | 1 | 0.0021 | 0.0021 | 0.0022 | 0.0025 | 0.0031 | 0.0037 | 78% |
| Sb–O | 1.975 | 1 | 0.0020 | 0.0020 | 0.0022 | 0.0025 | 0.0032 | 0.0039 | 75% |
| Sb–O | 1.976 | 1 | 0.0021 | 0.0021 | 0.0022 | 0.0025 | 0.0031 | 0.0038 | 79% |
| Sb–O | 1.977 | 1 | 0.0021 | 0.0021 | 0.0023 | 0.0025 | 0.0031 | 0.0038 | 79% |
| Sb–O | 1.979 | 1 | 0.0019 | 0.0020 | 0.0022 | 0.0025 | 0.0032 | 0.0039 | 73% |
| Sb–O | 1.979 | 1 | 0.0020 | 0.0021 | 0.0023 | 0.0026 | 0.0033 | 0.0041 | 73% |
| Sb–O | 1.979 | 1 | 0.0021 | 0.0022 | 0.0023 | 0.0026 | 0.0032 | 0.0039 | 78% |
| Sb–O | 1.979 | 1 | 0.0020 | 0.0021 | 0.0023 | 0.0026 | 0.0032 | 0.0040 | 72% |
| Sb–O | 1.980 | 1 | 0.0021 | 0.0022 | 0.0023 | 0.0026 | 0.0032 | 0.0039 | 79% |
| Sb–O | 1.980 | 1 | 0.0021 | 0.0021 | 0.0023 | 0.0025 | 0.0031 | 0.0038 | 79% |
| Sb–O | 1.981 | 1 | 0.0021 | 0.0021 | 0.0023 | 0.0026 | 0.0032 | 0.0039 | 76% |
| Sb–O | 1.982 | 1 | 0.0020 | 0.0020 | 0.0023 | 0.0026 | 0.0033 | 0.0041 | 75% |
| Sb–O | 1.983 | 1 | 0.0022 | 0.0022 | 0.0023 | 0.0026 | 0.0032 | 0.0039 | 78% |
| Sb–O | 1.986 | 1 | 0.0022 | 0.0022 | 0.0023 | 0.0026 | 0.0032 | 0.0040 | 77% |
| Sb–O | 1.986 | 1 | 0.0020 | 0.0021 | 0.0023 | 0.0026 | 0.0033 | 0.0041 | 70% |
| Sb–O | 1.987 | 1 | 0.0022 | 0.0022 | 0.0024 | 0.0027 | 0.0033 | 0.0041 | 78% |
| Sb–O | 1.987 | 1 | 0.0022 | 0.0022 | 0.0023 | 0.0026 | 0.0033 | 0.0040 | 75% |
| Sb–O | 1.988 | 1 | 0.0022 | 0.0022 | 0.0023 | 0.0026 | 0.0032 | 0.0039 | 77% |
| Sb–O | 1.988 | 1 | 0.0022 | 0.0022 | 0.0023 | 0.0026 | 0.0033 | 0.0040 | 79% |
| Sb–O | 1.989 | 1 | 0.0021 | 0.0022 | 0.0023 | 0.0026 | 0.0032 | 0.0040 | 76% |
| Sb–O | 1.990 | 1 | 0.0021 | 0.0021 | 0.0024 | 0.0027 | 0.0034 | 0.0043 | 70% |
| Sb–O | 1.992 | 1 | 0.0022 | 0.0022 | 0.0024 | 0.0027 | 0.0034 | 0.0041 | 76% |
| Sb–O | 1.994 | 1 | 0.0022 | 0.0022 | 0.0024 | 0.0027 | 0.0034 | 0.0042 | 78% |
| Sb–O | 1.995 | 1 | 0.0022 | 0.0022 | 0.0024 | 0.0027 | 0.0034 | 0.0042 | 75% |
| Sb–O | 1.995 | 1 | 0.0022 | 0.0022 | 0.0024 | 0.0027 | 0.0034 | 0.0042 | 76% |
| Sb–O | 1.996 | 1 | 0.0022 | 0.0023 | 0.0024 | 0.0027 | 0.0034 | 0.0042 | 76% |
| Sb–O | 1.997 | 1 | 0.0020 | 0.0021 | 0.0023 | 0.0027 | 0.0034 | 0.0042 | 71% |
| Sb–O | 2.000 | 1 | 0.0023 | 0.0023 | 0.0024 | 0.0028 | 0.0035 | 0.0043 | 77% |
| Sb–O | 2.002 | 1 | 0.0023 | 0.0023 | 0.0025 | 0.0028 | 0.0036 | 0.0044 | 75% |
| Sb–O | 2.002 | 1 | 0.0021 | 0.0022 | 0.0024 | 0.0028 | 0.0036 | 0.0045 | 73% |
| Sb–O | 2.007 | 1 | 0.0023 | 0.0023 | 0.0025 | 0.0029 | 0.0037 | 0.0045 | 76% |
| Sb–O | 2.011 | 1 | 0.0023 | 0.0023 | 0.0025 | 0.0029 | 0.0037 | 0.0046 | 75% |
| Sb–O | 2.012 | 1 | 0.0023 | 0.0023 | 0.0025 | 0.0029 | 0.0036 | 0.0045 | 74% |
| Sb–O | 2.014 | 1 | 0.0023 | 0.0024 | 0.0026 | 0.0029 | 0.0037 | 0.0046 | 76% |
| Sb–O | 2.014 | 1 | 0.0023 | 0.0024 | 0.0026 | 0.0030 | 0.0038 | 0.0047 | 75% |
| Sb–O | 2.017 | 1 | 0.0024 | 0.0024 | 0.0026 | 0.0030 | 0.0038 | 0.0047 | 75% |
| Sb–O | 2.020 | 1 | 0.0023 | 0.0024 | 0.0026 | 0.0030 | 0.0037 | 0.0046 | 75% |
| Sb–O | 2.023 | 1 | 0.0024 | 0.0024 | 0.0026 | 0.0030 | 0.0039 | 0.0048 | 75% |
| Sb–O | 2.027 | 1 | 0.0024 | 0.0024 | 0.0026 | 0.0031 | 0.0039 | 0.0048 | 75% |
| Sb–O | 2.040 | 1 | 0.0024 | 0.0025 | 0.0027 | 0.0032 | 0.0041 | 0.0051 | 75% |
| Sb–O | 2.045 | 1 | 0.0025 | 0.0025 | 0.0028 | 0.0033 | 0.0043 | 0.0054 | 71% |
| Sb–O | 2.050 | 1 | 0.0025 | 0.0026 | 0.0029 | 0.0034 | 0.0044 | 0.0055 | 72% |
| Tl–O | 2.526 | 1 | 0.0035 | 0.0045 | 0.0065 | 0.0088 | 0.0125 | 0.0163 | 48% |
| Tl–O | 2.539 | 1 | 0.0037 | 0.0050 | 0.0075 | 0.0103 | 0.0147 | 0.0193 | 49% |
| Tl–O | 2.617 | 1 | 0.0035 | 0.0054 | 0.0085 | 0.0119 | 0.0173 | 0.0227 | 40% |
| Tl–O | 2.637 | 1 | 0.0051 | 0.0071 | 0.0111 | 0.0157 | 0.0228 | 0.0301 | 55% |
| Tl–O | 2.663 | 1 | 0.0050 | 0.0071 | 0.0111 | 0.0157 | 0.0228 | 0.0301 | 51% |
| Tl–O | 2.667 | 1 | 0.0041 | 0.0055 | 0.0083 | 0.0114 | 0.0165 | 0.0216 | 40% |
| Tl–O | 2.700 | 1 | 0.0044 | 0.0061 | 0.0094 | 0.0132 | 0.0190 | 0.0250 | 39% |
| Tl–O | 2.813 | 1 | 0.0058 | 0.0121 | 0.0214 | 0.0311 | 0.0459 | 0.0609 | 29% |
| Tl–O | 2.895 | 1 | 0.0064 | 0.0118 | 0.0205 | 0.0297 | 0.0438 | 0.0580 | 18% |
| Tl–O | 3.006 | 1 | 0.0054 | 0.0099 | 0.0170 | 0.0245 | 0.0361 | 0.0478 | 24% |
| Tl–O | 3.077 | 1 | 0.0087 | 0.0223 | 0.0415 | 0.0613 | 0.0912 | 0.1212 | 5% |
| Tl–O | 3.133 | 1 | 0.0076 | 0.0194 | 0.0359 | 0.0529 | 0.0786 | 0.1045 | 14% |
| Tl–O | 3.321 | 1 | 0.0051 | 0.0115 | 0.0207 | 0.0302 | 0.0447 | 0.0592 | 3% |
| Tl–O | 3.350 | 1 | 0.0050 | 0.0092 | 0.0158 | 0.0228 | 0.0335 | 0.0443 | 10% |
| Tl–Ag | 3.122 | 1 | 0.0054 | 0.0163 | 0.0317 | 0.0473 | 0.0708 | 0.0944 | 53% |
| Tl–Ag | 3.135 | 1 | 0.0056 | 0.0174 | 0.0340 | 0.0507 | 0.0759 | 0.1012 | 27% |

Where a shell is narrow, a measurement sees its thermal σ² and the static variance of its lengths added together. By kind, and split at any gap of over 0.2 Å, these are:

| Pair | Contacts in the primitive cell | Mean length (Å) | Static variance (Å²) | Thermal σ² at 20 K (Å²) | At 300 K | Range of lengths (Å) | Range of σ² at 300 K |
| --- | --- | --- | --- | --- | --- | --- | --- |
| Li–O | 8 | 1.930 | 0.0094 | 0.0073 | 0.0097 | 1.822 to 2.089 | 0.0066 to 0.0149 |
| Rb–Li | 1 | 2.901 | 0.0000 | 0.0067 | 0.0158 | 2.901 to 2.901 | 0.0158 to 0.0158 |
| Li–Ag | 1 | 2.463 | 0.0000 | 0.0056 | 0.0100 | 2.463 to 2.463 | 0.0100 to 0.0100 |
| Rb–O | 18 | 2.908 | 0.0109 | 0.0048 | 0.0167 | 2.720 to 3.118 | 0.0108 to 0.0350 |
| Ag–O | 10 | 2.477 | 0.0283 | 0.0048 | 0.0155 | 2.310 to 2.788 | 0.0087 to 0.0269 |
| Sb–O | 54 | 1.989 | 0.0006 | 0.0021 | 0.0027 | 1.934 to 2.050 | 0.0022 to 0.0034 |
| Tl–O | 14 | 2.853 | 0.0731 | 0.0052 | 0.0242 | 2.526 to 3.350 | 0.0088 to 0.0613 |
| Tl–Ag | 2 | 3.128 | 0.0000 | 0.0055 | 0.0490 | 3.122 to 3.135 | 0.0473 to 0.0507 |

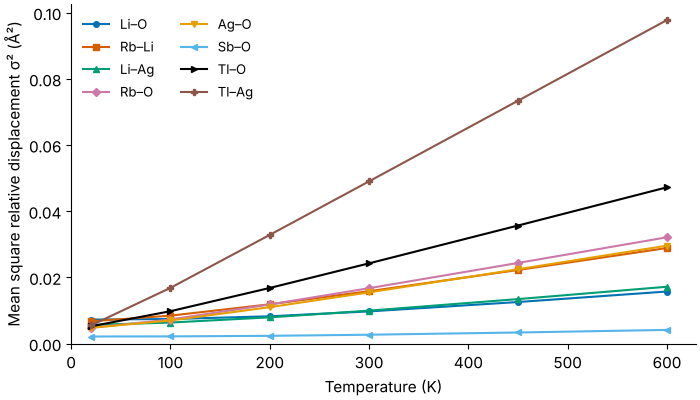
The mean σ² of each kind of near contact in S6. A stiff bond has a small value that rises slowly.

#### Pair distribution

Every pair within 13.5 Å adds a Gaussian of variance σ² at its distance. With ρᵢⱼ(r) the pairs of two elements per Å and per atom, each counted from both of its atoms, ρ the atoms per Å³ and w an element's weight, G(r) = Σ wᵢ·wⱼ·ρᵢⱼ(r)/(⟨w⟩²·r) − 4πr·ρ. Here ρ = 1/14.400. For X-rays w is taken as the atomic number, and for neutrons it is the natural element's scattering length in pymatgen's table. That length is negative for Li, whose pairs with the other elements give negative peaks. At 300 K, in 1/Å²:

| r (Å) | X-rays | neutrons |
| --- | --- | --- |
| 1.20 | −1.05 | −1.05 |
| 1.30 | −1.13 | −1.13 |
| 1.40 | −1.22 | −1.22 |
| 1.50 | −1.31 | −1.31 |
| 1.60 | −1.40 | −1.40 |
| 1.70 | −1.48 | −1.53 |
| 1.80 | −1.53 | −1.71 |
| 1.90 | 0.33 | 0.80 |
| 2.00 | 4.46 | 6.50 |
| 2.10 | −0.89 | −0.65 |
| 2.20 | −1.79 | −1.75 |
| 2.30 | −1.70 | −1.55 |
| 2.40 | −1.65 | −1.48 |
| 2.50 | −1.59 | −1.11 |
| 2.60 | −1.33 | 0.83 |
| 2.70 | −1.16 | 2.19 |
| 2.80 | −1.08 | 2.62 |
| 2.90 | −0.67 | 2.63 |
| 3.00 | 4.23 | 2.62 |
| 3.10 | −1.02 | −0.46 |
| 3.20 | −1.74 | −1.77 |
| 3.30 | −1.38 | −1.81 |
| 3.40 | −0.86 | −1.49 |
| 3.50 | 0.72 | −0.43 |
| 3.60 | 2.94 | 0.56 |
| 3.70 | 4.26 | −0.01 |
| 3.80 | 4.29 | −0.23 |
| 3.90 | 1.79 | 0.31 |
| 4.00 | 0.23 | 0.63 |
| 4.10 | −0.55 | −0.52 |
| 4.20 | −1.07 | −1.30 |
| 4.30 | −1.11 | −1.56 |
| 4.40 | −0.55 | −0.84 |
| 4.50 | −0.25 | −0.01 |
| 4.60 | −0.02 | 0.49 |
| 4.70 | 1.35 | 0.91 |
| 4.80 | 2.41 | −0.14 |
| 4.90 | 1.01 | −0.05 |
| 5.00 | −1.39 | 0.78 |
| 5.10 | −1.52 | 1.35 |
| 5.20 | −1.23 | 0.87 |
| 5.30 | −1.05 | 0.20 |
| 5.40 | −1.13 | −0.12 |
| 5.50 | −1.38 | −0.46 |
| 5.60 | −1.59 | −0.80 |
| 5.70 | −1.62 | −0.82 |
| 5.80 | −1.35 | −0.53 |
| 5.90 | −0.80 | −0.38 |
| 6.00 | 1.05 | −0.10 |
| 6.10 | −0.51 | −0.75 |
| 6.20 | −0.37 | −0.33 |
| 6.30 | 0.58 | 0.56 |
| 6.40 | 0.70 | 0.61 |
| 6.50 | 0.11 | 0.30 |
| 6.60 | −0.51 | −0.55 |
| 6.70 | −0.19 | −1.02 |
| 6.80 | 0.39 | −0.79 |
| 6.90 | 0.28 | −0.76 |
| 7.00 | 0.34 | −0.97 |
| 7.10 | 1.52 | −0.46 |
| 7.20 | 0.38 | 0.16 |
| 7.30 | −0.42 | 0.54 |
| 7.40 | −0.14 | 0.64 |
| 7.50 | 1.21 | 1.20 |
| 7.60 | 1.86 | 2.08 |
| 7.70 | 1.00 | 1.59 |
| 7.80 | −0.19 | 0.79 |
| 7.90 | −0.19 | 0.58 |
| 8.00 | 1.44 | 0.39 |

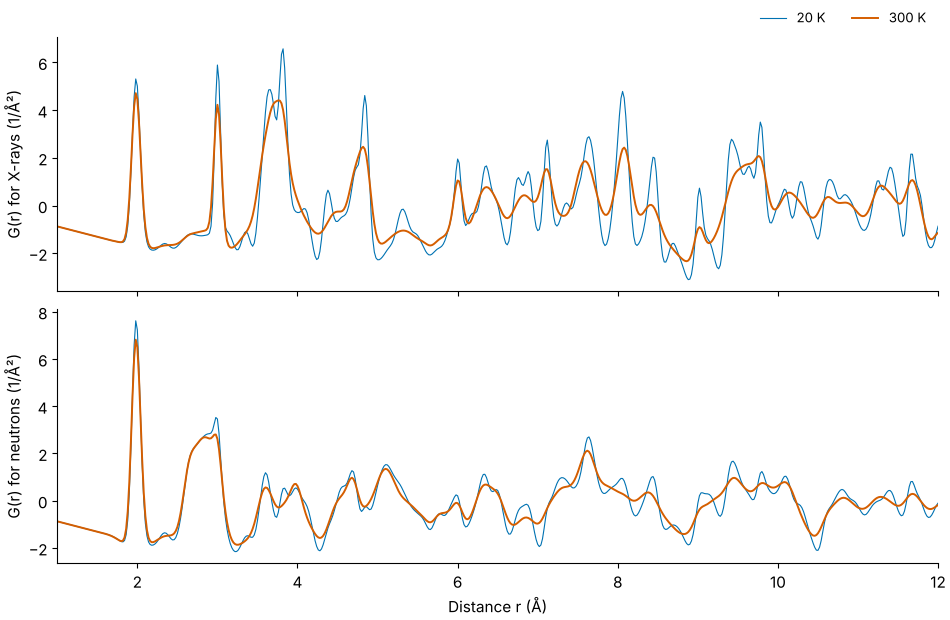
The reduced pair distribution function of S6 at 20 and 300 K, weighted for X-rays and for neutrons. The peaks' widths come from harmonic vibration alone, with no instrument's blur.

#### Kinetic energies and isotopes

An atom's kinetic energy K is half of its share of every mode's energy, and its mean force constant is its mass times its mean square angular frequency. K exceeds the classical 3kT/2 by an amount that, when hot, goes as the force constant over the mass, so among one element's sites the stiffest draws the heavy isotopes most. Modes too soft to count elsewhere are given their classical energy here. For a nominal isotope one unit heavier than the element's mean mass m, whether or not it has one, ln β = (K/kT − 3/2)/(m + 1), to first order in the mass. For the first site below at 300 K that is (54.552/25.852 − 1.5)/(6.94 + 1) = 76.85×10⁻³. Between two phases at equilibrium the difference of their 1000 ln β is the vibrational part of the fractionation, per thousand. In the heaviest elements the nucleus's size matters more.

| Element | Atoms | Nearest neighbour (Å) | K at 20 K (meV) | K at 300 K | K at 600 K | Force constant (N/m) | 1000 ln β at 300 K | At 600 K |
| --- | --- | --- | --- | --- | --- | --- | --- | --- |
| Li | 1 | 1.822 | 43.337 | 54.552 | 86.047 | 96 | 76.85 | 20.68 |
| Li | 1 | 1.828 | 45.822 | 56.200 | 86.972 | 107 | 84.88 | 22.94 |
| O | 1 | 2.007 | 43.719 | 54.775 | 86.159 | 224 | 36.40 | 9.79 |
| O | 1 | 1.986 | 43.161 | 54.689 | 86.139 | 224 | 36.21 | 9.77 |
| O | 1 | 1.870 | 43.188 | 55.731 | 86.931 | 248 | 38.58 | 10.67 |
| O | 1 | 1.965 | 44.456 | 55.820 | 86.822 | 243 | 38.78 | 10.54 |
| O | 1 | 1.992 | 43.284 | 54.951 | 86.306 | 229 | 36.80 | 9.96 |
| O | 1 | 1.828 | 43.598 | 56.480 | 87.446 | 262 | 40.28 | 11.25 |
| O | 1 | 1.981 | 44.439 | 55.576 | 86.654 | 238 | 38.22 | 10.35 |
| O | 1 | 1.976 | 43.627 | 55.223 | 86.466 | 233 | 37.42 | 10.14 |
| O | 1 | 1.979 | 42.451 | 54.858 | 86.367 | 232 | 36.59 | 10.02 |
| O | 1 | 2.040 | 42.355 | 53.959 | 85.705 | 212 | 34.54 | 9.27 |
| O | 1 | 1.989 | 44.517 | 55.428 | 86.546 | 235 | 37.89 | 10.23 |
| O | 1 | 1.950 | 41.334 | 54.980 | 86.592 | 240 | 36.87 | 10.28 |
| O | 1 | 1.930 | 43.835 | 54.914 | 86.241 | 226 | 36.72 | 9.88 |
| O | 1 | 1.995 | 41.868 | 53.976 | 85.742 | 213 | 34.58 | 9.31 |
| O | 1 | 1.853 | 43.022 | 55.828 | 87.016 | 250 | 38.80 | 10.76 |
| O | 1 | 1.995 | 43.073 | 54.576 | 86.070 | 222 | 35.95 | 9.69 |
| O | 1 | 1.973 | 43.375 | 55.147 | 86.432 | 232 | 37.25 | 10.10 |
| O | 1 | 1.963 | 42.736 | 55.298 | 86.672 | 240 | 37.59 | 10.37 |
| O | 1 | 2.000 | 44.837 | 55.478 | 86.556 | 235 | 38.00 | 10.24 |
| O | 1 | 1.973 | 43.556 | 55.252 | 86.495 | 234 | 37.49 | 10.17 |
| O | 1 | 1.822 | 43.860 | 56.252 | 87.247 | 256 | 39.76 | 11.03 |
| O | 1 | 1.974 | 44.192 | 55.491 | 86.615 | 237 | 38.03 | 10.31 |
| O | 1 | 1.979 | 44.164 | 55.390 | 86.547 | 235 | 37.80 | 10.23 |
| O | 1 | 1.934 | 41.261 | 55.244 | 86.809 | 246 | 37.47 | 10.53 |
| O | 1 | 2.012 | 43.389 | 54.683 | 86.120 | 223 | 36.19 | 9.74 |
| O | 1 | 1.980 | 43.022 | 54.849 | 86.254 | 227 | 36.57 | 9.90 |
| O | 1 | 1.979 | 42.927 | 55.057 | 86.467 | 234 | 37.04 | 10.14 |
| Rb | 1 | 2.744 | 8.123 | 39.406 | 77.872 | 43 | 0.28 | 0.07 |
| Rb | 1 | 2.720 | 8.122 | 39.432 | 77.886 | 45 | 0.29 | 0.07 |
| Rb | 1 | 2.778 | 7.834 | 39.357 | 77.848 | 40 | 0.26 | 0.07 |
| Ag | 1 | 2.315 | 7.568 | 39.393 | 77.867 | 53 | 0.22 | 0.06 |
| Ag | 1 | 2.310 | 8.918 | 39.711 | 78.031 | 82 | 0.33 | 0.08 |
| Sb | 1 | 1.979 | 22.185 | 44.341 | 80.493 | 579 | 1.75 | 0.46 |
| Sb | 1 | 1.943 | 22.405 | 44.472 | 80.569 | 594 | 1.79 | 0.47 |
| Sb | 1 | 1.979 | 22.359 | 44.445 | 80.552 | 591 | 1.79 | 0.47 |
| Sb | 1 | 1.965 | 22.331 | 44.378 | 80.513 | 583 | 1.76 | 0.47 |
| Sb | 1 | 1.950 | 22.418 | 44.452 | 80.556 | 591 | 1.79 | 0.47 |
| Sb | 1 | 1.973 | 22.295 | 44.388 | 80.520 | 584 | 1.77 | 0.47 |
| Sb | 1 | 1.963 | 22.313 | 44.386 | 80.519 | 584 | 1.77 | 0.47 |
| Sb | 1 | 1.934 | 22.560 | 44.497 | 80.582 | 597 | 1.80 | 0.48 |
| Sb | 1 | 1.956 | 22.411 | 44.406 | 80.530 | 586 | 1.77 | 0.47 |
| Tl | 1 | 2.539 | 5.569 | 39.089 | 77.713 | 51 | 0.06 | 0.01 |
| Tl | 1 | 2.526 | 5.321 | 39.080 | 77.709 | 50 | 0.06 | 0.01 |

### Limits

As a test, six supercells were drawn from the harmonic phonons' own distribution of displacements, with zero-point motion. This is the rms force that the harmonic constants miss in them, as a share of the whole, at the first of 100, 300 and 600 K where it passes 40%. The test's supercell is smaller than the phonons', and has harmonic constants of its own. A large share need not shift an element's mean frequency much.

| T (K) | All atoms of S6 | Li | O | Rb | Ag | Sb | Tl |
| --- | --- | --- | --- | --- | --- | --- | --- |
| 300 | 22% | 34% | 21% | 26% | 46% | 20% | 54% |

The motion is harmonic, so the peaks are symmetric. These values have no error bar of their own. With the force constants interpolated between the supercell's own wave vectors, S6 has imaginary modes down to 0.57i THz, which are left out of any sum that meets them. At q = (−1/12, 1/6, 1/12) in the conventional cell's reciprocal axes, interpolation gives 0.57i THz, and a supercell that holds that wave vector gives 0.42 THz. So that mode is an artefact of the interpolation. False softness tends to overstate the atoms' thermal motion, and makes other values that hang on the lowest modes less sure. For Tl in S6 54% of the rms force isn't harmonic at 300 K, so that element's motion is rough from there. No separate long-range electric term is added to the phonons, so the splitting of longitudinal from transverse optical modes is missing at Γ and rough near it. The Rb–O shell has no clear end, as the next distance after 3.118 Å is 3.299 Å.

## Optical properties of Rb3Li2Tl2Ag2Sb9O27 in polymorph S6

It is one ordered structure, in space group P1.

#### Set-up

The cell has 45 atoms, and these vectors in Å, which fix the axes x, y and z and all fractional coordinates: a₁ = (8.4776, 0.0000, 0.0000); a₂ = (3.8595, 8.2058, 0.0000); a₃ = (1.4833, -0.1032, 9.4302). The ground state is that of r²SCAN+rVV10 in VASP, at 600 eV on a 3×2×2 mesh, with 398 valence electrons.

```
       N       E                     dE             d eps       ncg     rms          rms(c)
DAV:   1    -0.650070405243E+03   -0.65007E+03   -0.13382E+01  7160   0.322E+01    0.191E+01
DAV:   2    -0.649990337960E+03    0.80067E-01   -0.12062E+00  7536   0.139E+01    0.145E+01
DAV:   3    -0.650019313078E+03   -0.28975E-01   -0.55369E-01  7384   0.635E+00    0.635E+00
DAV:   4    -0.649996982511E+03    0.22331E-01   -0.18717E-01  7400   0.485E+00    0.333E+00
DAV:   5    -0.650001234181E+03   -0.42517E-02   -0.52884E-02  7680   0.177E+00    0.279E+00
DAV:   6    -0.650002315325E+03   -0.10811E-02   -0.16019E-02  7576   0.122E+00    0.225E+00
DAV:   7    -0.650003027791E+03   -0.71247E-03   -0.71063E-03  7680   0.551E-01    0.254E+00
DAV:   8    -0.650003326177E+03   -0.29839E-03   -0.40292E-03  7680   0.453E-01    0.326E+00
DAV:   9    -0.650003443797E+03   -0.11762E-03   -0.42091E-03  7440   0.801E-01    0.130E+00
DAV:  10    -0.650003386439E+03    0.57358E-04   -0.19739E-03  7680   0.360E-01    0.124E+00
DAV:  11    -0.650003286602E+03    0.99836E-04   -0.10789E-03  7656   0.275E-01    0.954E-01
DAV:  12    -0.650003281980E+03    0.46217E-05   -0.69362E-04  7632   0.224E-01    0.794E-01
DAV:  13    -0.650003302708E+03   -0.20727E-04   -0.44308E-04  6912   0.174E-01    0.439E-01
DAV:  14    -0.650003327279E+03   -0.24571E-04   -0.28490E-04  5872   0.116E-01    0.221E-01
DAV:  15    -0.650003343481E+03   -0.16201E-04   -0.18042E-04  4984   0.109E-01    0.245E-01
DAV:  16    -0.650003362198E+03   -0.18718E-04   -0.17064E-04  5224   0.959E-02    0.324E-02
DAV:  17    -0.650003371920E+03   -0.97219E-05   -0.88360E-05  4296   0.847E-02
   1 F= -.65000337E+03 E0= -.65000337E+03  d E =-.213559E-82
```

Its density was then held while many empty bands were found on other meshes. ε₂ is the sum of the squared dipoles of all the vertical transitions at each energy, broadened by Gaussians of 0.1 eV, since tetrahedra need too much memory in so large a cell. This treats electrons and holes as independent, so it has no excitons, no local fields and no transitions that need a phonon. These are the optical run's main settings.

```
ENCUT = 600
NBANDS = 390
ISMEAR = 0
SIGMA = 0.1
METAGGA = R2SCAN
LUSE_VDW = True
BPARAM = 11.95
CPARAM = 0.0093
ICHARG = 11
LOPTICS = True
OMEGAMAX = 120
NEDOS = 12001
CSHIFT = 1e-06
```

#### Convergence

On the 3×2×2 mesh VASP's real part begins with the static tensor:

```
  frequency dependent      REAL DIELECTRIC FUNCTION (independent particle, no local field effects) density-density
     E(ev)        X           Y           Z
    0.000000    3.808501    4.007673    3.846607
```

On the 4×3×3 mesh VASP's real part begins with the static tensor:

```
  frequency dependent      REAL DIELECTRIC FUNCTION (independent particle, no local field effects) density-density
     E(ev)        X           Y           Z
    0.000000    3.804075    3.993227    3.842038
```

| Mesh | Distinct points | Bands | Complete to (eV) | Least direct gap (eV) | ε₁(0) along x | Along y | Along z | Mean |
| --- | --- | --- | --- | --- | --- | --- | --- | --- |
| 3×2×2 | 8 | 400 | 24.78 | 2.071 | 3.808 | 4.007 | 3.846 | 3.887 |
| 4×3×3 | 19 | 400 | 24.82 | 2.071 | 3.804 | 3.993 | 3.842 | 3.879 |

A run is complete up to its top band's lowest level, measured from the valence top. VASP rounds the number of bands up to suit its processors, so two meshes can have unlike numbers. The finer mesh is the one used from here on. As a check, the static limit was also summed directly from the dipoles at the mesh's points, as ε = 1 + (8π e²/V) Σ w r²/ΔE, where r² is the squared dipole as a mean over x, y and z, with e² = 14.400 eV Å, V = 656.02 Å³ and w each point's weight with its spins. That gives 3.879, against 3.880 from VASP. Up to 22 eV, where both runs are complete, this sum is 3.765 on the coarser mesh and 3.757 on the finer. The table shows how this sum and the oscillator strengths build up with the transitions' energy.

| Up to (eV) | ε₁(0) so far | Electrons' worth of strength |
| --- | --- | --- |
| 3 | 1.125 | 0.43 |
| 4 | 1.347 | 1.72 |
| 5 | 1.572 | 3.91 |
| 6 | 1.789 | 7.04 |
| 7 | 2.018 | 11.64 |
| 8 | 2.271 | 18.48 |
| 9 | 2.529 | 27.33 |
| 10 | 2.758 | 37.14 |
| 12 | 3.080 | 55.38 |
| 14 | 3.282 | 71.51 |
| 16 | 3.433 | 87.79 |
| 18 | 3.577 | 107.40 |
| 20 | 3.686 | 126.06 |
| 22 | 3.757 | 140.88 |
| 24 | 3.798 | 151.08 |
| 26 | 3.825 | 159.21 |
| 28 | 3.838 | 163.76 |
| 30 | 3.845 | 166.54 |
| all | 3.879 | 195.55 |

A complete set of bands would give about the cell's 398 electrons, so 202 are missing, all in transitions above 24.82 eV. One electron's strength at the energy ΔE adds (4π e² ħ²/mV)/ΔE² = 2.10 eV²/ΔE² to the static permittivity. So the permittivity here is too low, by at most 202 × 2.10/24.82² = 0.69, and by less as far as those transitions lie higher.

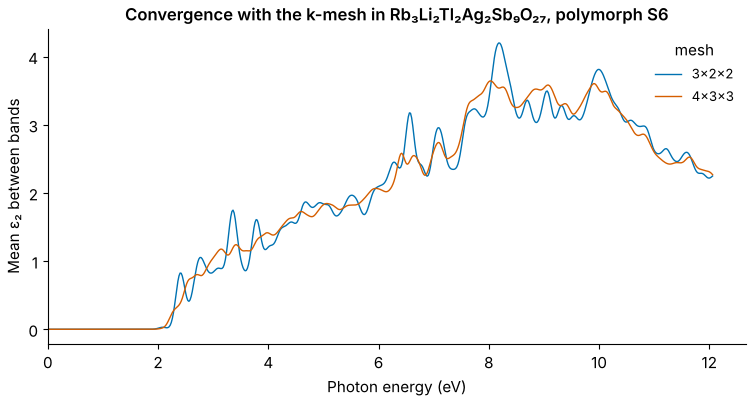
The mean ε₂ of transitions between bands on each k-mesh, as calculated, with no shift and no further smoothing.

#### The gap

The band edges were sought on the finer mesh and in a further run at the held density, at Γ and at the band edges' own points. These are VASP's levels in eV round the gap, where the edges and the least direct gap lie.

```
 k-point     2 :       0.3333    0.3333    0.0000
  band No.  band energies     occupation
    198       2.7592      2.00000
    199       3.1441      2.00000
    200       5.5020      0.00000
    201       6.4978      0.00000
 k-point     1 :       0.0000    0.0000    0.0000
  band No.  band energies     occupation
    198       2.7267      2.00000
    199       3.1218      2.00000
    200       5.1931      0.00000
    201       6.4673      0.00000
```

So r²SCAN+rVV10 has the valence top at (0.333, 0.333, 0) and the conduction bottom at Γ, and its gap is 5.1931 − 3.1441 = 2.049 eV. The least direct gap is 2.071 eV, at Γ.

A semilocal functional tends to make gaps too narrow, so the levels were calculated again in the hybrid HSE06. A gap needs fewer k-points than a spectrum does. It was run at 500 eV on a 2×2×2 mesh, with the band edges' own points added at no weight where the mesh lacks them. r²SCAN was run first with the same settings and no rVV10, to give the starting orbitals and a gap to compare with.

```
 k-point     4 :       0.5000    0.5000    0.0000
  band No.  band energies     occupation
    198       2.8011      2.00000
    199       3.1700      2.00000
    200       5.6623      0.00000
    201       6.6639      0.00000
 k-point     1 :       0.0000    0.0000    0.0000
  band No.  band energies     occupation
    198       2.7438      2.00000
    199       3.1395      2.00000
    200       5.2373      0.00000
    201       6.5239      0.00000
```

Its gap is 5.2373 − 3.1700 = 2.067 eV, and its least direct gap among these few points 2.098 eV. The hybrid then took these settings and cycles.

```
ENCUT = 500
NBANDS = 216
GGA = PE
LHFCALC = True
HFSCREEN = 0.20787
PRECFOCK = Fast
```

```
       N       E                     dE             d eps       ncg     rms          rms(c)
DAV:   1    -0.314786286268E+03   -0.31479E+03   -0.57481E+00  6872   0.165E+01    0.479E+00
DAV:   2    -0.314876017168E+03   -0.89731E-01   -0.69525E-01  7720   0.678E+00    0.608E+00
DAV:   3    -0.314878567050E+03   -0.25499E-02   -0.98795E-02  6656   0.225E+00    0.495E+00
DAV:   4    -0.314879175763E+03   -0.60871E-03   -0.40606E-02  5952   0.140E+00    0.426E+00
DAV:   5    -0.314880151968E+03   -0.97620E-03   -0.17962E-02  5176   0.982E-01    0.327E+00
DAV:   6    -0.314880330571E+03   -0.17860E-03   -0.65571E-03  3888   0.708E-01    0.269E+00
DAV:   7    -0.314880293389E+03    0.37182E-04   -0.31254E-03  2800   0.617E-01
   1 F= -.31488029E+03 E0= -.31488029E+03  d E =-.778359E-92
```

These are its levels at every point that was run.

```
 k-point     1 :       0.0000    0.0000    0.0000
  band No.  band energies     occupation
    198       1.8842      2.00000
    199       2.5844      2.00000
    200       5.4504      0.00000
    201       6.7868      0.00000
 k-point     2 :       0.5000    0.0000    0.0000
  band No.  band energies     occupation
    198       2.2046      2.00000
    199       2.5824      2.00000
    200       5.9249      0.00000
    201       6.2247      0.00000
 k-point     3 :       0.0000    0.5000    0.0000
  band No.  band energies     occupation
    198       2.1470      2.00000
    199       2.5763      2.00000
    200       5.8350      0.00000
    201       6.6511      0.00000
 k-point     4 :       0.5000    0.5000    0.0000
  band No.  band energies     occupation
    198       2.2113      2.00000
    199       2.6404      2.00000
    200       5.9184      0.00000
    201       6.9670      0.00000
 k-point     5 :       0.0000    0.0000    0.5000
  band No.  band energies     occupation
    198       2.1297      2.00000
    199       2.5591      2.00000
    200       5.9002      0.00000
    201       6.0077      0.00000
 k-point     6 :       0.5000    0.0000    0.5000
  band No.  band energies     occupation
    198       2.2458      2.00000
    199       2.6176      2.00000
    200       5.7333      0.00000
    201       6.6098      0.00000
 k-point     7 :       0.0000    0.5000    0.5000
  band No.  band energies     occupation
    198       2.1729      2.00000
    199       2.5588      2.00000
    200       6.0984      0.00000
    201       6.7478      0.00000
 k-point     8 :       0.5000    0.5000    0.5000
  band No.  band energies     occupation
    198       2.2396      2.00000
    199       2.6352      2.00000
    200       6.1815      0.00000
    201       6.7919      0.00000
 k-point     9 :       0.3333    0.3333    0.0000
  band No.  band energies     occupation
    198       2.1468      2.00000
    199       2.6260      2.00000
    200       5.7957      0.00000
    201       6.8304      0.00000
```

The valence top lies at (0.5, 0.5, 0) and the conduction bottom at Γ, so the gap is 5.4504 − 2.6404 = 2.810 eV. Among these points the least direct gap is 2.866 eV, at Γ. At the same settings the hybrid thus changes the gap by +0.743 eV. Those settings, with no rVV10, a lower cutoff and fewer points, take the gap from r²SCAN+rVV10's 2.049 to 2.067 eV, which no error bar here covers. Against the gap of the spectrum's own bands, HSE06's lies 2.8100 − 2.0490 = 0.7610 eV higher. Moving all their empty levels up by that puts their least direct gap at 2.071 + 0.761 = 2.83 eV.

For an error bar both were run again on a 2×1×1 mesh. First r²SCAN, then HSE06:

```
 k-point     3 :       0.3333    0.3333    0.0000
  band No.  band energies     occupation
    198       2.7833      2.00000
    199       3.1479      2.00000
    200       5.5601      0.00000
    201       6.5452      0.00000
 k-point     1 :       0.0000    0.0000    0.0000
  band No.  band energies     occupation
    198       2.7563      2.00000
    199       3.1271      2.00000
    200       5.2438      0.00000
    201       6.5170      0.00000
```

```
 k-point     3 :       0.3333    0.3333    0.0000
  band No.  band energies     occupation
    198       2.1346      2.00000
    199       2.6124      2.00000
    200       5.8009      0.00000
    201       6.8286      0.00000
 k-point     1 :       0.0000    0.0000    0.0000
  band No.  band energies     occupation
    198       1.8768      2.00000
    199       2.5635      2.00000
    200       5.4793      0.00000
    201       6.7871      0.00000
```

Here the gaps are 5.2438 − 3.1479 = 2.096 eV and 5.4793 − 2.6124 = 2.867 eV, so the hybrid's change is +0.771 eV. HSE06's gaps on the two meshes differ by |2.8100 − 2.8669| = 0.0569 eV.

Heavy atoms' orbitals make up part of the band edges, so r²SCAN was also run with spinors and spin–orbit coupling, self-consistently on a 2×2×2 mesh with the band edges' own points added. These are the edges without the coupling, and then with it, where each level holds one electron.

```
 k-point     4 :       0.5000    0.5000    0.0000
  band No.  band energies     occupation
    198       2.5723      2.00000
    199       2.9412      2.00000
    200       5.4334      0.00000
    201       6.4353      0.00000
 k-point     1 :       0.0000    0.0000    0.0000
  band No.  band energies     occupation
    198       2.5152      2.00000
    199       2.9107      2.00000
    200       5.0085      0.00000
    201       6.2949      0.00000
```

```
 k-point     4 :       0.5000    0.5000    0.0000
  band No.  band energies     occupation
    395       2.5901      1.00000
    396       2.5901      1.00000
    397       2.9466      1.00000
    398       2.9466      1.00000
    399       5.4114      0.00000
    400       5.4114      0.00000
    401       6.4107      0.00000
    402       6.4107      0.00000
 k-point     1 :       0.0000    0.0000    0.0000
  band No.  band energies     occupation
    395       2.5413      1.00000
    396       2.5413      1.00000
    397       2.9187      1.00000
    398       2.9187      1.00000
    399       5.0059      0.00000
    400       5.0059      0.00000
    401       6.2169      0.00000
    402       6.2169      0.00000
```

The gap goes from 5.0085 − 2.9412 = 2.067 eV to 5.0059 − 2.9466 = 2.059 eV, a change of -0.008 eV. Added to HSE06's gap, that gives 2.80 eV. The spectrum below leaves the coupling out.

#### Which transitions are allowed

A transition's oscillator strength along an axis is f = ΔE |r|² / (ħ²/2m), with r the dipole between its two states, read from VASP's file WAVEDER. It is added up over degenerate levels, for one spin. ħ²/2m is 3.810 eV Å². Here and below, physical constants are CODATA's. V1 is the highest filled band and C1 the lowest empty one. Here a transition counts as allowed if f reaches 0.05 along some axis, as forbidden if it stays under 0.001, and as weak in between. These are the lowest at the points of the further run, among those from at most the 11 highest filled bands to at most the 7 lowest empty ones, with r²SCAN+rVV10's own energies.

At Γ:

| ΔE (eV) | From | To | r² along x, y, z (Å²) | f along x | f along y | f along z | Kind |
| --- | --- | --- | --- | --- | --- | --- | --- |
| 2.071 | V1 (O p 53%, Tl s 24% and Ag d 18%) | C1 (O p 32%, Sb s 30%, O s 14% and Tl s 11%) | 0.0307, 0.0003, 0.0769 | 0.0167 | 0.0002 | 0.0418 | weak |
| 2.466 | V2 (O p 54% and Ag d 42%) | C1 (O p 32%, Sb s 30%, O s 14% and Tl s 11%) | 0.0036, 0.0191, 0.0047 | 0.0024 | 0.0123 | 0.0031 | weak |
| 2.517 | V3 (O p 54% and Ag d 42%) | C1 (O p 32%, Sb s 30%, O s 14% and Tl s 11%) | 0.0298, 0.0801, 0.0001 | 0.0197 | 0.0529 | 0.0001 | allowed |
| 2.654 | V4 (O p 56% and Ag d 39%) | C1 (O p 32%, Sb s 30%, O s 14% and Tl s 11%) | 0.0038, 0.0084, 0.0082 | 0.0027 | 0.0058 | 0.0057 | weak |
| 2.736 | V5 (O p 62% and Ag d 24%) | C1 (O p 32%, Sb s 30%, O s 14% and Tl s 11%) | 0.0268, 0.0839, 0.0007 | 0.0193 | 0.0603 | 0.0005 | allowed |
| 2.881 | V6 (O p 64% and Ag d 19%) | C1 (O p 32%, Sb s 30%, O s 14% and Tl s 11%) | 0.0050, 0.0230, 0.0023 | 0.0038 | 0.0174 | 0.0017 | weak |
| 2.885 | V7 (O p 68% and Ag d 25%) | C1 (O p 32%, Sb s 30%, O s 14% and Tl s 11%) | 0.0559, 0.0126, 0.0040 | 0.0424 | 0.0096 | 0.0030 | weak |
| 2.955 | V8 (O p 76% and Ag d 16%) | C1 (O p 32%, Sb s 30%, O s 14% and Tl s 11%) | 0.0343, 0.0318, 0.0074 | 0.0266 | 0.0246 | 0.0057 | weak |
| 2.986 | V9 (O p 85%) | C1 (O p 32%, Sb s 30%, O s 14% and Tl s 11%) | 0.0037, 0.0837, 0.0036 | 0.0029 | 0.0656 | 0.0028 | allowed |
| 3.018 | V10 (O p 74% and Ag d 21%) | C1 (O p 32%, Sb s 30%, O s 14% and Tl s 11%) | 0.0025, 0.0151, 0.0067 | 0.0020 | 0.0120 | 0.0053 | weak |
| 3.028 | V11 (O p 82% and Ag d 12%) | C1 (O p 32%, Sb s 30%, O s 14% and Tl s 11%) | 0.0043, 0.0002, 0.0029 | 0.0034 | 0.0001 | 0.0023 | weak |
| 3.345 | V1 (O p 53%, Tl s 24% and Ag d 18%) | C2 (O p 33%, Tl p 26% and Ag s 13%) | 0.0191, 0.2475, 0.0003 | 0.0168 | 0.2173 | 0.0002 | allowed |

At (0.333, 0.333, 0):

| ΔE (eV) | From | To | r² along x, y, z (Å²) | f along x | f along y | f along z | Kind |
| --- | --- | --- | --- | --- | --- | --- | --- |
| 2.358 | V1 (O p 52%, Tl s 27% and Ag d 16%) | C1 (O p 36%, Sb s 23% and O s 13%) | 0.1296, 0.1848, 0.0296 | 0.0802 | 0.1144 | 0.0183 | allowed |
| 2.743 | V2 (O p 57% and Ag d 33%) | C1 (O p 36%, Sb s 23% and O s 13%) | 0.0629, 0.0674, 0.0320 | 0.0453 | 0.0485 | 0.0231 | weak |
| 2.804 | V3 (O p 57% and Ag d 34%) | C1 (O p 36%, Sb s 23% and O s 13%) | 0.1050, 0.0665, 0.0068 | 0.0773 | 0.0490 | 0.0050 | allowed |
| 2.860 | V4 (O p 59% and Ag d 29%) | C1 (O p 36%, Sb s 23% and O s 13%) | 0.1332, 0.0330, 0.0228 | 0.1000 | 0.0248 | 0.0171 | allowed |
| 2.970 | V5 (O p 59% and Ag d 31%) | C1 (O p 36%, Sb s 23% and O s 13%) | 0.0975, 0.0580, 0.0030 | 0.0761 | 0.0452 | 0.0023 | allowed |
| 3.059 | V6 (O p 61% and Ag d 29%) | C1 (O p 36%, Sb s 23% and O s 13%) | 0.0773, 0.0084, 0.0026 | 0.0620 | 0.0068 | 0.0021 | allowed |
| 3.145 | V7 (O p 69% and Ag d 26%) | C1 (O p 36%, Sb s 23% and O s 13%) | 0.0289, 0.0112, 0.0030 | 0.0239 | 0.0093 | 0.0025 | weak |
| 3.207 | V8 (O p 76% and Ag d 19%) | C1 (O p 36%, Sb s 23% and O s 13%) | 0.0233, 0.0024, 0.0165 | 0.0196 | 0.0021 | 0.0139 | weak |
| 3.272 | V9 (O p 80% and Ag d 15%) | C1 (O p 36%, Sb s 23% and O s 13%) | 0.0006, 0.0019, 0.0083 | 0.0005 | 0.0016 | 0.0071 | weak |
| 3.331 | V10 (O p 86%) | C1 (O p 36%, Sb s 23% and O s 13%) | 0.0272, 0.0033, 0.0242 | 0.0238 | 0.0029 | 0.0212 | weak |
| 3.354 | V1 (O p 52%, Tl s 27% and Ag d 16%) | C2 (O p 40% and Sb s 22%) | 0.0173, 0.1653, 0.0097 | 0.0153 | 0.1455 | 0.0086 | allowed |
| 3.360 | V11 (O p 84% and Ag d 11%) | C1 (O p 36%, Sb s 23% and O s 13%) | 0.0033, 0.0180, 0.0236 | 0.0029 | 0.0159 | 0.0208 | weak |

The lowest transition, at Γ, goes from O p 53%, Tl s 24% and Ag d 18% to O p 32%, Sb s 30%, O s 14% and Tl s 11%. It is weak, with f = 0.042 along z. The lowest allowed one at the points listed lies 0.287 eV higher, at (0.333, 0.333, 0).

#### The spectrum

These are rows of VASP's imaginary part, every 0.1 eV and then every 0.5, on the 4×3×3 mesh, from just under the gap, before any shift.

```
  frequency dependent IMAGINARY DIELECTRIC FUNCTION (independent particle, no local field effects) density-density
     E(ev)      X         Y         Z
    1.800000    0.000005    0.000000    0.000013
    1.900000    0.000444    0.000005    0.001114
    2.000000    0.005329    0.000105    0.013527
    2.100000    0.021583    0.003441    0.062014
    2.200000    0.096572    0.062093    0.287328
    2.300000    0.193613    0.274342    0.399746
    2.400000    0.327475    0.437459    0.385375
    2.500000    0.470647    0.941666    0.425455
    2.600000    0.533896    1.069274    0.610732
    2.700000    0.702560    0.969859    0.740972
    2.800000    0.774617    0.855773    0.758756
    2.900000    0.913616    0.949556    0.919129
    3.000000    1.047856    1.014458    1.094917
    3.100000    0.999594    1.217326    1.239535
    3.200000    0.820665    1.412908    1.178360
    3.300000    0.786618    1.739173    0.788525
    3.400000    0.989468    1.836067    0.903165
    3.500000    0.937143    1.394275    1.178782
    3.600000    0.923064    1.130737    1.423759
    3.700000    1.049065    1.062876    1.409623
    3.800000    1.159994    1.261597    1.491404
    3.900000    1.172788    1.223865    1.726468
    4.000000    1.251505    1.227558    1.781741
    4.100000    1.341972    1.239905    1.576181
    4.200000    1.421838    1.227950    1.725062
    4.300000    1.444114    1.292935    1.945317
    4.400000    1.552601    1.377569    1.972764
    4.500000    1.608829    1.534597    1.850706
    4.600000    1.613184    1.620544    1.917649
    4.700000    1.653414    1.448546    1.924602
    4.800000    1.607615    1.481205    1.906611
    4.900000    1.631181    1.610256    1.975342
    5.000000    1.869299    1.553868    2.023900
    5.100000    1.945061    1.516916    2.068901
    5.200000    1.863922    1.610050    1.957973
    5.300000    1.834449    1.579526    1.828223
    5.400000    1.956430    1.537688    1.919965
    5.500000    1.985712    1.524000    1.970030
    5.600000    1.961851    1.590766    1.902830
    5.700000    2.002144    1.653905    2.007524
    5.800000    2.083656    1.785944    2.033806
    5.900000    2.185423    1.907520    2.068536
    6.000000    2.147370    1.826721    2.223630
    6.100000    2.171744    1.835778    2.079861
    6.200000    2.220079    1.963235    1.927885
    6.300000    2.383362    2.276035    2.007670
    6.400000    2.608232    3.086554    2.020876
    6.500000    2.580717    2.871729    1.914139
    6.600000    2.722188    2.885839    1.967308
    6.700000    2.649621    2.968746    1.905346
    6.800000    2.375084    2.762408    1.743348
    6.900000    2.394434    2.773024    1.782324
    7.000000    2.629700    3.268069    1.926811
    7.100000    2.637269    3.571096    2.009326
    7.200000    2.466918    3.162979    2.042988
    7.300000    2.512411    2.918316    2.175527
    7.400000    2.582387    2.800095    2.427255
    7.500000    2.840214    3.011278    2.663336
    7.600000    3.118462    3.803569    2.787341
    7.700000    3.172262    3.987334    2.906947
    7.800000    3.238653    3.906113    3.060452
    7.900000    3.264099    4.073989    3.139219
    8.000000    3.192103    4.513607    3.152719
    8.100000    3.111326    4.557496    3.148865
    8.200000    3.083329    4.493310    3.049476
    8.300000    3.022730    4.550326    3.028270
    8.400000    2.873654    4.067345    3.024706
    8.500000    2.832799    3.777869    3.145181
    8.600000    2.899928    3.707009    3.289173
    8.700000    3.028750    3.837342    3.351056
    8.800000    3.144833    3.992900    3.378906
    8.900000    3.235195    3.875358    3.451018
    9.000000    3.214480    3.863285    3.520007
    9.100000    3.157452    3.901222    3.658989
    9.200000    3.057730    3.689698    3.465146
    9.300000    3.024488    3.557886    3.294264
    9.400000    3.006297    3.666322    3.251742
    9.500000    2.932131    3.647506    2.961497
    9.600000    2.963762    3.650760    2.998638
    9.700000    3.082531    3.723374    3.177956
    9.800000    3.285281    4.011734    3.197265
    9.900000    3.416539    4.147054    3.226525
   10.000000    3.499980    3.828232    3.184592
   10.100000    3.620605    3.604618    3.261453
   10.200000    3.553707    3.330499    3.273061
   10.300000    3.390941    3.052973    3.299442
   10.400000    3.382155    2.966048    3.163384
   10.500000    3.300018    2.842717    3.066107
   10.600000    3.071666    2.670634    3.063420
   10.700000    3.040725    2.544668    2.924095
   10.800000    3.179493    2.512378    2.904240
   10.900000    3.043301    2.497551    2.750040
   11.000000    2.841264    2.390299    2.564868
   11.100000    2.717143    2.273455    2.561754
   11.200000    2.578116    2.142751    2.608655
   11.300000    2.572529    2.139030    2.548698
   11.400000    2.609844    2.191958    2.548413
   11.500000    2.494791    2.269424    2.558640
   11.600000    2.602733    2.322273    2.619190
   11.700000    2.601827    2.297727    2.559079
   11.800000    2.435852    2.207938    2.431038
   11.900000    2.390883    2.193080    2.400316
   12.000000    2.367007    2.237589    2.314865
   12.500000    2.149538    2.144417    2.074391
   13.000000    2.026829    2.140138    1.817801
   13.500000    2.153020    2.043002    1.855001
   14.000000    1.865205    1.886278    1.743015
   14.500000    1.717493    1.679484    1.614428
   15.000000    1.710307    1.765065    1.657984
   15.500000    1.813085    1.927439    1.839087
   16.000000    1.993606    2.134318    2.118414
   16.500000    1.884784    1.988384    2.042914
   17.000000    1.801061    1.856326    2.027371
   17.500000    1.913678    1.805068    1.924267
   18.000000    1.748247    1.565728    1.832014
   18.500000    1.743755    1.522460    1.714094
   19.000000    1.708226    1.471163    1.740483
   19.500000    1.598702    1.612952    1.522754
   20.000000    1.468742    1.506765    1.500899
   20.500000    1.423397    1.377628    1.482360
   21.000000    1.177724    1.132549    1.272535
   21.500000    0.918075    0.901870    1.007680
   22.000000    0.815875    0.844151    0.827092
   22.500000    0.772809    0.788356    0.786669
   23.000000    0.721598    0.721707    0.761324
   23.500000    0.681417    0.701633    0.714250
   24.000000    0.624771    0.628344    0.652145
```

Every transition under 30 eV was moved up by the 0.761 eV that brings the gap to HSE06's, with its dipole kept, and ε₁ was found again. That takes the mean static permittivity from 3.88 to 3.61, with principal values from 3.47 to 3.76.

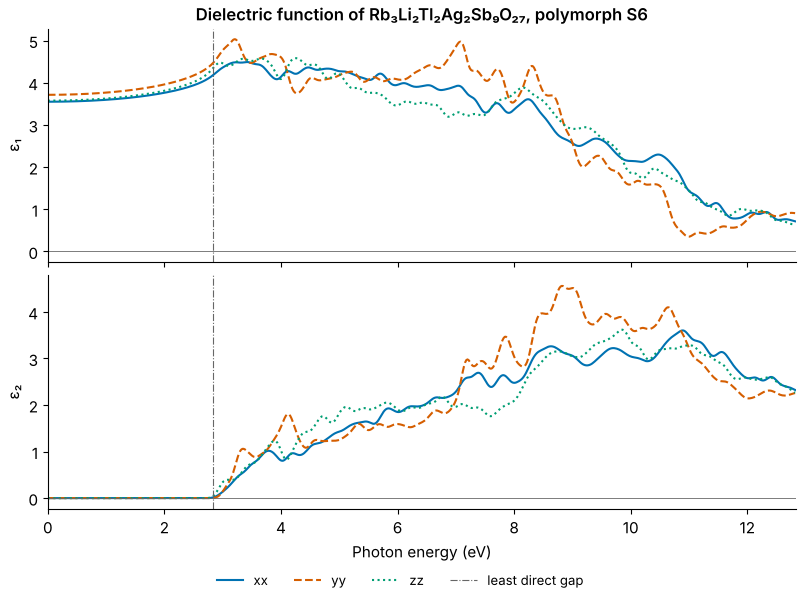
The real (top) and imaginary (bottom) diagonal parts of the dielectric tensor from independent transitions in r²SCAN+rVV10, moved up by 0.76 eV to HSE06's gap, smoothed by 0.05 eV.

The table gives the tensor that results, in the axes above, each value as a mean over 0.02 eV. The complex index is n + ik = √ε, the absorption coefficient is α = 4πk/λ, and the reflectance face on is |(√ε − 1)/(√ε + 1)|². In the table n, k and α are those of the mean of the tensor's diagonal, and R is the mean over its three principal polarisations.

| Energy (eV) | ε₁ xx | ε₁ yy | ε₁ zz | ε₁ xy | ε₁ xz | ε₁ yz | ε₂ xx | ε₂ yy | ε₂ zz | ε₂ xy | ε₂ xz | ε₂ yz | n | k | α (1/µm) | R (%) |
| --- | --- | --- | --- | --- | --- | --- | --- | --- | --- | --- | --- | --- | --- | --- | --- | --- |
| 0.0 | 3.55 | 3.71 | 3.57 | 0.10 | 0.06 | -0.02 | 0.00 | 0.00 | 0.00 | 0.00 | 0.00 | 0.00 | 1.901 | 0.000 | 0.00 | 9.6 |
| 0.5 | 3.56 | 3.73 | 3.59 | 0.10 | 0.06 | -0.02 | 0.00 | 0.00 | 0.00 | 0.00 | 0.00 | 0.00 | 1.904 | 0.000 | 0.00 | 9.7 |
| 1.0 | 3.59 | 3.77 | 3.62 | 0.10 | 0.06 | -0.02 | 0.00 | 0.00 | 0.00 | 0.00 | 0.00 | 0.00 | 1.914 | 0.000 | 0.00 | 9.8 |
| 1.5 | 3.66 | 3.84 | 3.69 | 0.11 | 0.07 | -0.02 | 0.00 | 0.00 | 0.00 | 0.00 | 0.00 | 0.00 | 1.931 | 0.000 | 0.00 | 10.1 |
| 1.9 | 3.74 | 3.93 | 3.78 | 0.12 | 0.08 | -0.02 | 0.00 | 0.00 | 0.00 | 0.00 | 0.00 | 0.00 | 1.953 | 0.000 | 0.00 | 10.4 |
| 2.0 | 3.76 | 3.96 | 3.81 | 0.12 | 0.09 | -0.02 | 0.00 | 0.00 | 0.00 | 0.00 | 0.00 | 0.00 | 1.960 | 0.000 | 0.00 | 10.5 |
| 2.1 | 3.79 | 3.99 | 3.84 | 0.12 | 0.09 | -0.02 | 0.00 | 0.00 | 0.00 | 0.00 | 0.00 | 0.00 | 1.968 | 0.000 | 0.00 | 10.6 |
| 2.2 | 3.82 | 4.03 | 3.88 | 0.13 | 0.10 | -0.02 | 0.00 | 0.00 | 0.00 | 0.00 | 0.00 | 0.00 | 1.977 | 0.000 | 0.00 | 10.8 |
| 2.3 | 3.85 | 4.07 | 3.91 | 0.13 | 0.10 | -0.03 | 0.00 | 0.00 | 0.00 | 0.00 | 0.00 | 0.00 | 1.986 | 0.000 | 0.00 | 10.9 |
| 2.4 | 3.89 | 4.12 | 3.96 | 0.14 | 0.11 | -0.03 | 0.00 | 0.00 | 0.00 | 0.00 | 0.00 | 0.00 | 1.997 | 0.000 | 0.00 | 11.1 |
| 2.5 | 3.94 | 4.17 | 4.01 | 0.14 | 0.12 | -0.03 | 0.00 | 0.00 | 0.00 | 0.00 | 0.00 | 0.00 | 2.010 | 0.000 | 0.00 | 11.3 |
| 2.6 | 3.99 | 4.23 | 4.08 | 0.15 | 0.14 | -0.03 | 0.00 | 0.00 | 0.00 | 0.00 | 0.00 | 0.00 | 2.025 | 0.000 | 0.00 | 11.5 |
| 2.7 | 4.06 | 4.31 | 4.16 | 0.16 | 0.17 | -0.03 | 0.00 | 0.00 | 0.00 | 0.00 | 0.00 | 0.00 | 2.044 | 0.000 | 0.00 | 11.7 |
| 2.8 | 4.14 | 4.41 | 4.28 | 0.17 | 0.20 | -0.04 | 0.00 | 0.00 | 0.00 | 0.00 | 0.00 | 0.00 | 2.069 | 0.000 | 0.00 | 12.1 |
| 2.9 | 4.26 | 4.57 | 4.46 | 0.20 | 0.27 | -0.04 | 0.04 | 0.01 | 0.12 | -0.01 | 0.06 | -0.01 | 2.104 | 0.014 | 0.40 | 12.6 |
| 3.0 | 4.36 | 4.79 | 4.47 | 0.26 | 0.27 | -0.03 | 0.14 | 0.13 | 0.38 | 0.02 | 0.17 | -0.01 | 2.131 | 0.050 | 1.53 | 13.1 |
| 3.1 | 4.44 | 4.88 | 4.38 | 0.28 | 0.23 | -0.04 | 0.24 | 0.33 | 0.39 | 0.08 | 0.25 | -0.01 | 2.139 | 0.075 | 2.36 | 13.2 |
| 3.2 | 4.49 | 5.09 | 4.45 | 0.33 | 0.15 | -0.03 | 0.39 | 0.59 | 0.39 | 0.20 | 0.29 | 0.02 | 2.165 | 0.105 | 3.39 | 13.6 |
| 3.3 | 4.47 | 4.85 | 4.57 | 0.13 | 0.10 | -0.12 | 0.52 | 1.09 | 0.50 | 0.32 | 0.31 | 0.02 | 2.158 | 0.163 | 5.46 | 13.8 |
| 3.4 | 4.50 | 4.51 | 4.56 | 0.07 | 0.02 | -0.09 | 0.59 | 1.03 | 0.68 | 0.19 | 0.34 | -0.11 | 2.135 | 0.179 | 6.19 | 13.5 |
| 3.5 | 4.45 | 4.44 | 4.50 | 0.04 | -0.07 | -0.01 | 0.75 | 0.91 | 0.74 | 0.23 | 0.30 | -0.04 | 2.121 | 0.188 | 6.66 | 13.3 |
| 3.6 | 4.44 | 4.57 | 4.57 | -0.01 | -0.06 | -0.10 | 0.81 | 0.88 | 0.80 | 0.10 | 0.25 | -0.03 | 2.136 | 0.194 | 7.08 | 13.5 |
| 3.7 | 4.39 | 4.60 | 4.58 | 0.08 | -0.09 | -0.07 | 0.97 | 0.97 | 0.98 | 0.06 | 0.30 | -0.13 | 2.139 | 0.228 | 8.57 | 13.7 |
| 3.8 | 4.20 | 4.69 | 4.49 | 0.12 | -0.20 | -0.04 | 1.03 | 1.09 | 1.14 | 0.09 | 0.28 | -0.12 | 2.127 | 0.256 | 9.86 | 13.6 |
| 3.9 | 4.07 | 4.67 | 4.27 | 0.16 | -0.26 | 0.01 | 0.95 | 1.29 | 1.28 | 0.13 | 0.24 | -0.18 | 2.101 | 0.280 | 11.06 | 13.3 |
| 4.0 | 4.12 | 4.64 | 4.00 | 0.21 | -0.37 | 0.08 | 0.77 | 1.51 | 1.02 | 0.24 | 0.14 | -0.11 | 2.079 | 0.265 | 10.74 | 12.9 |
| 4.1 | 4.31 | 4.33 | 4.33 | 0.06 | -0.34 | 0.09 | 0.86 | 1.87 | 0.76 | 0.50 | -0.03 | -0.13 | 2.097 | 0.277 | 11.53 | 13.5 |
| 4.2 | 4.22 | 3.77 | 4.59 | -0.34 | -0.26 | 0.18 | 1.00 | 1.67 | 1.03 | 0.38 | -0.08 | -0.08 | 2.069 | 0.298 | 12.67 | 13.2 |
| 4.3 | 4.22 | 3.74 | 4.59 | -0.36 | -0.25 | 0.19 | 0.91 | 1.28 | 1.27 | 0.05 | -0.14 | 0.04 | 2.064 | 0.279 | 12.16 | 12.8 |
| 4.4 | 4.34 | 3.90 | 4.43 | -0.25 | -0.14 | 0.08 | 0.96 | 1.05 | 1.44 | -0.07 | -0.23 | 0.10 | 2.074 | 0.277 | 12.36 | 12.9 |
| 4.5 | 4.37 | 4.15 | 4.41 | -0.18 | -0.05 | 0.11 | 1.12 | 1.15 | 1.42 | -0.18 | -0.17 | 0.05 | 2.098 | 0.293 | 13.34 | 13.3 |
| 4.6 | 4.29 | 4.06 | 4.45 | -0.01 | -0.05 | 0.09 | 1.17 | 1.28 | 1.59 | -0.20 | -0.17 | 0.13 | 2.091 | 0.322 | 15.01 | 13.4 |
| 4.7 | 4.32 | 4.06 | 4.27 | 0.07 | 0.00 | 0.07 | 1.19 | 1.22 | 1.80 | -0.16 | -0.23 | 0.17 | 2.081 | 0.337 | 16.07 | 13.4 |
| 4.8 | 4.34 | 4.09 | 4.04 | 0.15 | 0.14 | -0.05 | 1.28 | 1.23 | 1.68 | -0.06 | -0.19 | 0.25 | 2.066 | 0.338 | 16.44 | 13.2 |
| 4.9 | 4.32 | 4.11 | 4.20 | 0.07 | 0.16 | -0.19 | 1.38 | 1.23 | 1.59 | 0.02 | -0.06 | 0.15 | 2.079 | 0.337 | 16.74 | 13.3 |
| 5.0 | 4.26 | 4.18 | 4.24 | 0.06 | 0.11 | -0.19 | 1.43 | 1.24 | 1.84 | -0.03 | 0.01 | 0.04 | 2.087 | 0.360 | 18.24 | 13.6 |
| 5.1 | 4.28 | 4.24 | 4.03 | 0.06 | 0.03 | -0.16 | 1.49 | 1.32 | 1.98 | 0.00 | 0.03 | -0.03 | 2.081 | 0.384 | 19.85 | 13.7 |
| 5.2 | 4.22 | 4.27 | 3.85 | 0.05 | 0.00 | -0.11 | 1.57 | 1.42 | 1.91 | -0.02 | -0.05 | -0.06 | 2.066 | 0.395 | 20.83 | 13.6 |
| 5.3 | 4.15 | 4.21 | 3.90 | 0.08 | 0.04 | -0.05 | 1.62 | 1.62 | 1.86 | 0.01 | -0.08 | -0.07 | 2.063 | 0.411 | 22.09 | 13.6 |
| 5.4 | 4.12 | 3.99 | 3.82 | 0.03 | 0.10 | -0.04 | 1.63 | 1.55 | 1.96 | 0.01 | -0.05 | -0.03 | 2.038 | 0.421 | 23.02 | 13.4 |
| 5.5 | 4.05 | 4.07 | 3.74 | 0.04 | 0.04 | -0.05 | 1.65 | 1.43 | 1.90 | 0.01 | 0.00 | -0.02 | 2.031 | 0.409 | 22.83 | 13.2 |
| 5.6 | 4.10 | 4.16 | 3.78 | -0.01 | 0.05 | -0.07 | 1.56 | 1.53 | 1.92 | 0.02 | -0.06 | -0.05 | 2.044 | 0.409 | 23.21 | 13.4 |
| 5.7 | 4.25 | 4.05 | 3.73 | -0.06 | 0.04 | -0.02 | 1.73 | 1.61 | 1.99 | -0.03 | -0.03 | -0.05 | 2.050 | 0.433 | 25.03 | 13.6 |
| 5.8 | 4.12 | 4.03 | 3.63 | -0.05 | 0.05 | -0.03 | 1.94 | 1.52 | 2.07 | -0.11 | -0.13 | -0.02 | 2.033 | 0.453 | 26.64 | 13.6 |
| 5.9 | 3.94 | 4.12 | 3.48 | 0.01 | 0.13 | -0.03 | 1.91 | 1.56 | 2.02 | -0.17 | -0.11 | -0.04 | 2.014 | 0.455 | 27.18 | 13.4 |
| 6.0 | 3.94 | 4.07 | 3.45 | 0.07 | 0.16 | 0.01 | 1.83 | 1.60 | 1.90 | -0.15 | -0.10 | -0.02 | 2.004 | 0.444 | 26.97 | 13.1 |
| 6.1 | 4.01 | 4.07 | 3.54 | 0.05 | 0.21 | 0.00 | 1.88 | 1.57 | 1.85 | -0.18 | -0.09 | 0.04 | 2.016 | 0.438 | 27.10 | 13.2 |
| 6.2 | 3.95 | 4.12 | 3.56 | 0.11 | 0.27 | -0.07 | 1.98 | 1.51 | 1.95 | -0.21 | -0.05 | 0.06 | 2.020 | 0.449 | 28.24 | 13.4 |
| 6.3 | 3.89 | 4.25 | 3.48 | 0.15 | 0.30 | -0.15 | 1.97 | 1.55 | 1.95 | -0.21 | 0.04 | 0.04 | 2.020 | 0.451 | 28.80 | 13.4 |
| 6.4 | 3.91 | 4.30 | 3.54 | 0.18 | 0.29 | -0.18 | 1.97 | 1.62 | 1.93 | -0.23 | 0.11 | -0.06 | 2.031 | 0.453 | 29.42 | 13.6 |
| 6.5 | 3.94 | 4.40 | 3.51 | 0.29 | 0.24 | -0.12 | 2.02 | 1.69 | 2.04 | -0.22 | 0.17 | -0.15 | 2.042 | 0.469 | 30.91 | 13.9 |
| 6.6 | 3.93 | 4.42 | 3.47 | 0.27 | 0.21 | -0.04 | 2.14 | 1.86 | 2.03 | -0.12 | 0.18 | -0.12 | 2.045 | 0.492 | 32.92 | 14.1 |
| 6.7 | 3.82 | 4.31 | 3.48 | 0.22 | 0.20 | -0.07 | 2.17 | 1.89 | 2.14 | -0.18 | 0.25 | -0.10 | 2.032 | 0.508 | 34.52 | 14.1 |
| 6.8 | 3.83 | 4.42 | 3.25 | 0.32 | 0.09 | -0.04 | 2.15 | 1.80 | 2.20 | -0.26 | 0.29 | -0.16 | 2.023 | 0.506 | 34.90 | 14.0 |
| 6.9 | 3.86 | 4.63 | 3.17 | 0.44 | 0.01 | 0.03 | 2.19 | 1.87 | 1.99 | -0.22 | 0.19 | -0.13 | 2.033 | 0.496 | 34.70 | 14.1 |
| 7.0 | 3.92 | 4.84 | 3.30 | 0.54 | 0.07 | 0.01 | 2.27 | 2.07 | 1.94 | -0.18 | 0.11 | -0.09 | 2.068 | 0.506 | 35.88 | 14.5 |
| 7.1 | 3.93 | 5.09 | 3.29 | 0.70 | 0.16 | 0.00 | 2.49 | 2.58 | 2.05 | 0.03 | 0.15 | -0.10 | 2.102 | 0.564 | 40.62 | 15.4 |
| 7.2 | 3.70 | 4.42 | 3.19 | 0.39 | 0.16 | 0.01 | 2.61 | 3.12 | 1.97 | 0.25 | 0.27 | -0.11 | 2.041 | 0.628 | 45.82 | 15.2 |
| 7.3 | 3.67 | 4.28 | 3.27 | 0.40 | 0.02 | 0.05 | 2.61 | 2.74 | 1.93 | -0.03 | 0.33 | -0.12 | 2.025 | 0.600 | 44.38 | 14.8 |
| 7.4 | 3.45 | 4.25 | 3.23 | 0.51 | -0.08 | 0.07 | 2.73 | 2.96 | 1.96 | 0.07 | 0.23 | -0.06 | 2.012 | 0.633 | 47.50 | 15.0 |
| 7.5 | 3.25 | 4.02 | 3.21 | 0.54 | -0.04 | 0.03 | 2.54 | 2.94 | 1.84 | 0.10 | 0.11 | -0.03 | 1.969 | 0.619 | 47.08 | 14.4 |
| 7.6 | 3.39 | 4.10 | 3.39 | 0.58 | 0.04 | -0.01 | 2.34 | 2.71 | 1.73 | 0.18 | 0.12 | -0.04 | 1.987 | 0.568 | 43.78 | 14.0 |
| 7.7 | 3.56 | 4.38 | 3.58 | 0.62 | 0.09 | -0.02 | 2.50 | 2.97 | 1.86 | 0.27 | 0.14 | -0.08 | 2.048 | 0.596 | 46.54 | 15.0 |
| 7.8 | 3.41 | 4.20 | 3.61 | 0.60 | 0.14 | 0.02 | 2.68 | 3.45 | 1.96 | 0.49 | 0.21 | -0.10 | 2.043 | 0.659 | 52.14 | 15.6 |
| 7.9 | 3.24 | 3.59 | 3.64 | 0.32 | 0.10 | 0.03 | 2.56 | 3.46 | 2.03 | 0.56 | 0.29 | -0.09 | 1.987 | 0.676 | 54.12 | 15.2 |
| 8.0 | 3.37 | 3.51 | 3.75 | 0.25 | 0.10 | 0.02 | 2.45 | 2.99 | 2.07 | 0.40 | 0.29 | -0.09 | 1.986 | 0.631 | 51.16 | 14.7 |
| 8.1 | 3.47 | 3.72 | 3.87 | 0.25 | 0.15 | 0.01 | 2.52 | 2.85 | 2.26 | 0.34 | 0.41 | -0.10 | 2.021 | 0.629 | 51.63 | 15.1 |
| 8.2 | 3.62 | 4.07 | 3.89 | 0.34 | 0.03 | 0.01 | 2.66 | 2.80 | 2.53 | 0.21 | 0.63 | -0.17 | 2.068 | 0.644 | 53.51 | 15.8 |
| 8.3 | 3.59 | 4.51 | 3.74 | 0.59 | -0.27 | 0.14 | 2.96 | 3.32 | 2.72 | 0.40 | 0.62 | -0.20 | 2.110 | 0.711 | 59.79 | 17.2 |
| 8.4 | 3.38 | 4.13 | 3.66 | 0.38 | -0.38 | 0.16 | 3.15 | 3.96 | 2.83 | 0.64 | 0.49 | -0.09 | 2.086 | 0.794 | 67.56 | 17.9 |
| 8.5 | 3.21 | 3.74 | 3.58 | 0.24 | -0.47 | 0.13 | 3.19 | 3.97 | 2.97 | 0.57 | 0.39 | -0.12 | 2.047 | 0.825 | 71.04 | 17.9 |
| 8.6 | 3.04 | 3.68 | 3.41 | 0.27 | -0.51 | 0.21 | 3.27 | 3.94 | 3.10 | 0.48 | 0.31 | -0.13 | 2.024 | 0.850 | 74.05 | 18.1 |
| 8.7 | 2.84 | 3.72 | 3.23 | 0.41 | -0.60 | 0.30 | 3.25 | 4.24 | 3.16 | 0.59 | 0.19 | -0.04 | 2.011 | 0.883 | 77.83 | 18.4 |
| 8.8 | 2.70 | 3.25 | 3.08 | 0.30 | -0.56 | 0.26 | 3.15 | 4.62 | 3.15 | 0.82 | 0.01 | 0.10 | 1.966 | 0.926 | 82.62 | 18.4 |
| 8.9 | 2.65 | 2.83 | 2.94 | 0.11 | -0.50 | 0.15 | 3.10 | 4.47 | 3.11 | 0.84 | -0.05 | 0.13 | 1.916 | 0.929 | 83.81 | 18.1 |
| 9.0 | 2.57 | 2.62 | 2.91 | -0.04 | -0.41 | 0.10 | 3.07 | 4.54 | 3.04 | 0.89 | -0.15 | 0.10 | 1.892 | 0.938 | 85.61 | 18.0 |
| 9.1 | 2.48 | 2.09 | 2.90 | -0.31 | -0.29 | 0.07 | 2.96 | 4.40 | 3.02 | 0.75 | -0.08 | 0.07 | 1.838 | 0.941 | 86.78 | 17.9 |
| 9.2 | 2.54 | 1.98 | 2.96 | -0.25 | -0.39 | 0.10 | 2.85 | 3.90 | 3.07 | 0.46 | 0.01 | 0.01 | 1.818 | 0.901 | 83.98 | 17.2 |
| 9.3 | 2.63 | 2.14 | 2.93 | -0.11 | -0.47 | 0.17 | 2.85 | 3.73 | 3.19 | 0.51 | -0.13 | 0.06 | 1.832 | 0.889 | 83.84 | 17.0 |
| 9.4 | 2.69 | 2.27 | 2.82 | -0.11 | -0.40 | 0.13 | 2.96 | 3.73 | 3.33 | 0.52 | -0.21 | 0.12 | 1.847 | 0.904 | 86.14 | 17.3 |
| 9.5 | 2.65 | 2.26 | 2.69 | -0.10 | -0.39 | 0.13 | 3.07 | 3.92 | 3.35 | 0.63 | -0.21 | 0.12 | 1.845 | 0.934 | 89.92 | 17.7 |
| 9.6 | 2.56 | 2.01 | 2.61 | -0.29 | -0.43 | 0.11 | 3.19 | 3.98 | 3.40 | 0.64 | -0.29 | 0.15 | 1.823 | 0.966 | 94.01 | 18.2 |
| 9.7 | 2.39 | 1.91 | 2.51 | -0.31 | -0.40 | 0.12 | 3.23 | 3.82 | 3.48 | 0.52 | -0.42 | 0.19 | 1.797 | 0.977 | 96.07 | 18.2 |
| 9.8 | 2.25 | 1.87 | 2.37 | -0.33 | -0.31 | 0.05 | 3.20 | 3.91 | 3.60 | 0.52 | -0.55 | 0.26 | 1.780 | 1.003 | 99.61 | 18.5 |
| 9.9 | 2.15 | 1.62 | 2.01 | -0.36 | -0.13 | -0.05 | 3.11 | 3.84 | 3.63 | 0.45 | -0.59 | 0.24 | 1.725 | 1.023 | 102.61 | 18.6 |
| 10.0 | 2.14 | 1.57 | 1.83 | -0.34 | -0.05 | -0.07 | 3.04 | 3.62 | 3.34 | 0.42 | -0.60 | 0.14 | 1.682 | 0.990 | 100.37 | 17.7 |
| 10.1 | 2.14 | 1.70 | 1.87 | -0.35 | 0.16 | -0.01 | 3.02 | 3.57 | 3.29 | 0.42 | -0.65 | 0.17 | 1.689 | 0.975 | 99.84 | 17.6 |
| 10.2 | 2.11 | 1.63 | 1.69 | -0.35 | 0.36 | -0.11 | 2.97 | 3.69 | 3.15 | 0.42 | -0.44 | 0.22 | 1.665 | 0.982 | 101.52 | 17.7 |
| 10.3 | 2.19 | 1.58 | 1.85 | -0.41 | 0.27 | -0.16 | 2.93 | 3.61 | 2.93 | 0.44 | -0.26 | 0.11 | 1.665 | 0.948 | 98.96 | 17.1 |
| 10.4 | 2.28 | 1.60 | 2.00 | -0.46 | 0.21 | -0.10 | 3.00 | 3.67 | 3.07 | 0.36 | -0.29 | 0.08 | 1.695 | 0.958 | 100.97 | 17.5 |
| 10.5 | 2.31 | 1.58 | 1.89 | -0.39 | 0.27 | -0.11 | 3.17 | 3.83 | 3.20 | 0.38 | -0.36 | 0.12 | 1.709 | 0.995 | 105.88 | 18.2 |
| 10.6 | 2.22 | 1.34 | 1.81 | -0.52 | 0.46 | -0.15 | 3.33 | 4.11 | 3.19 | 0.49 | -0.31 | 0.08 | 1.697 | 1.044 | 112.19 | 19.3 |
| 10.7 | 2.08 | 0.79 | 1.71 | -0.72 | 0.53 | -0.13 | 3.47 | 4.07 | 3.23 | 0.37 | -0.07 | 0.03 | 1.648 | 1.090 | 118.20 | 20.5 |
| 10.8 | 1.92 | 0.55 | 1.67 | -0.74 | 0.39 | -0.09 | 3.53 | 3.72 | 3.20 | 0.17 | 0.10 | 0.03 | 1.602 | 1.088 | 119.05 | 20.4 |
| 10.9 | 1.67 | 0.43 | 1.58 | -0.69 | 0.28 | -0.11 | 3.64 | 3.53 | 3.29 | 0.08 | 0.08 | 0.06 | 1.568 | 1.111 | 122.73 | 20.8 |
| 11.0 | 1.40 | 0.32 | 1.45 | -0.71 | 0.25 | -0.13 | 3.48 | 3.20 | 3.27 | -0.02 | 0.04 | 0.04 | 1.507 | 1.101 | 122.76 | 20.6 |
| 11.1 | 1.36 | 0.44 | 1.26 | -0.61 | 0.31 | -0.14 | 3.38 | 2.99 | 3.27 | -0.13 | 0.06 | 0.05 | 1.482 | 1.085 | 122.06 | 20.1 |
| 11.2 | 1.23 | 0.45 | 1.16 | -0.55 | 0.32 | -0.18 | 3.37 | 2.93 | 3.09 | -0.14 | 0.14 | 0.03 | 1.452 | 1.077 | 122.28 | 19.8 |
| 11.3 | 1.06 | 0.41 | 1.16 | -0.52 | 0.29 | -0.19 | 3.21 | 2.78 | 3.07 | -0.22 | 0.25 | -0.03 | 1.418 | 1.066 | 122.07 | 19.5 |
| 11.4 | 1.12 | 0.46 | 1.02 | -0.44 | 0.18 | -0.18 | 3.02 | 2.62 | 3.02 | -0.23 | 0.31 | -0.07 | 1.392 | 1.036 | 119.71 | 18.6 |
| 11.5 | 1.17 | 0.55 | 1.00 | -0.43 | 0.06 | -0.16 | 3.12 | 2.51 | 2.91 | -0.28 | 0.33 | -0.13 | 1.395 | 1.020 | 118.93 | 18.1 |
| 11.6 | 0.94 | 0.61 | 0.89 | -0.28 | -0.08 | -0.07 | 3.15 | 2.52 | 2.87 | -0.32 | 0.27 | -0.16 | 1.374 | 1.036 | 121.82 | 18.2 |
| 11.7 | 0.79 | 0.56 | 0.83 | -0.23 | -0.10 | -0.01 | 2.96 | 2.46 | 2.66 | -0.23 | 0.14 | -0.10 | 1.326 | 1.016 | 120.50 | 17.8 |
| 11.8 | 0.78 | 0.57 | 0.95 | -0.22 | -0.10 | -0.02 | 2.78 | 2.35 | 2.54 | -0.22 | 0.08 | -0.05 | 1.310 | 0.975 | 116.66 | 16.8 |
| 11.9 | 0.80 | 0.62 | 1.03 | -0.20 | -0.06 | -0.03 | 2.66 | 2.21 | 2.58 | -0.19 | -0.01 | -0.04 | 1.309 | 0.948 | 114.38 | 16.1 |
| 12.0 | 0.89 | 0.76 | 0.97 | -0.23 | 0.04 | -0.05 | 2.56 | 2.13 | 2.60 | -0.19 | -0.02 | -0.03 | 1.314 | 0.925 | 112.47 | 15.5 |
| 12.1 | 0.94 | 0.88 | 0.97 | -0.21 | 0.06 | -0.05 | 2.60 | 2.16 | 2.54 | -0.21 | 0.02 | -0.03 | 1.328 | 0.915 | 112.27 | 15.2 |
| 12.2 | 0.87 | 0.95 | 0.97 | -0.20 | 0.08 | -0.09 | 2.56 | 2.22 | 2.55 | -0.19 | 0.02 | -0.02 | 1.331 | 0.918 | 113.51 | 15.2 |
| 12.3 | 0.95 | 0.94 | 0.95 | -0.25 | 0.14 | -0.12 | 2.51 | 2.30 | 2.58 | -0.25 | 0.08 | -0.07 | 1.339 | 0.919 | 114.60 | 15.3 |
| 12.4 | 0.89 | 0.87 | 0.84 | -0.14 | 0.08 | -0.08 | 2.64 | 2.32 | 2.62 | -0.37 | 0.20 | -0.14 | 1.330 | 0.950 | 119.34 | 15.9 |
| 12.5 | 0.73 | 0.82 | 0.72 | -0.01 | -0.04 | -0.01 | 2.53 | 2.26 | 2.49 | -0.29 | 0.14 | -0.12 | 1.284 | 0.944 | 119.54 | 15.8 |
| 12.6 | 0.76 | 0.86 | 0.73 | 0.00 | -0.01 | -0.02 | 2.42 | 2.20 | 2.43 | -0.24 | 0.11 | -0.08 | 1.277 | 0.919 | 117.39 | 15.2 |
| 12.7 | 0.77 | 0.91 | 0.67 | 0.02 | -0.05 | -0.02 | 2.39 | 2.21 | 2.38 | -0.21 | 0.12 | -0.09 | 1.273 | 0.913 | 117.55 | 15.1 |
| 12.8 | 0.71 | 0.91 | 0.63 | 0.04 | -0.09 | 0.02 | 2.33 | 2.26 | 2.27 | -0.18 | 0.06 | -0.09 | 1.257 | 0.910 | 118.04 | 15.1 |
| 13.0 | 0.84 | 0.85 | 0.73 | 0.05 | -0.01 | 0.00 | 2.24 | 2.27 | 2.15 | -0.10 | -0.06 | 0.01 | 1.259 | 0.883 | 116.29 | 14.4 |
| 13.5 | 0.77 | 0.79 | 0.66 | 0.00 | 0.13 | -0.08 | 2.12 | 2.21 | 2.02 | -0.06 | 0.09 | -0.06 | 1.222 | 0.866 | 118.51 | 14.1 |
| 14.0 | 0.90 | 0.73 | 0.83 | -0.03 | 0.09 | -0.04 | 2.10 | 2.04 | 1.80 | -0.11 | 0.25 | -0.18 | 1.218 | 0.813 | 115.40 | 12.7 |
| 14.5 | 0.67 | 0.63 | 0.81 | 0.05 | -0.09 | 0.08 | 2.02 | 1.95 | 1.76 | -0.10 | 0.29 | -0.16 | 1.170 | 0.817 | 120.02 | 12.9 |
| 15.0 | 0.68 | 0.64 | 0.82 | 0.01 | -0.18 | 0.13 | 1.81 | 1.76 | 1.66 | -0.03 | 0.15 | -0.12 | 1.139 | 0.765 | 116.34 | 11.8 |
| 15.5 | 0.81 | 0.80 | 0.99 | 0.08 | -0.21 | 0.14 | 1.66 | 1.66 | 1.53 | 0.01 | 0.12 | 0.00 | 1.163 | 0.696 | 109.32 | 10.1 |
| 16.0 | 0.91 | 0.91 | 1.11 | 0.07 | -0.25 | 0.12 | 1.79 | 1.87 | 1.73 | 0.06 | 0.04 | 0.00 | 1.229 | 0.730 | 118.44 | 10.9 |
| 16.5 | 0.91 | 0.90 | 1.11 | 0.03 | -0.28 | 0.11 | 1.90 | 1.98 | 1.97 | 0.06 | -0.04 | 0.02 | 1.256 | 0.777 | 129.96 | 12.0 |
| 17.0 | 0.60 | 0.54 | 0.81 | -0.02 | -0.24 | 0.14 | 1.94 | 2.13 | 2.05 | 0.12 | -0.14 | 0.03 | 1.181 | 0.863 | 148.77 | 14.4 |
| 17.5 | 0.55 | 0.45 | 0.67 | 0.00 | -0.13 | 0.10 | 1.85 | 1.87 | 1.99 | 0.10 | -0.21 | 0.05 | 1.127 | 0.845 | 149.79 | 14.1 |
| 18.0 | 0.60 | 0.37 | 0.56 | -0.07 | -0.08 | 0.03 | 1.84 | 1.85 | 2.00 | 0.12 | -0.20 | 0.09 | 1.112 | 0.854 | 155.78 | 14.3 |
| 18.5 | 0.33 | 0.17 | 0.35 | -0.17 | 0.00 | 0.10 | 1.82 | 1.67 | 1.90 | 0.08 | -0.25 | 0.07 | 1.026 | 0.876 | 164.26 | 15.8 |
| 19.0 | 0.36 | 0.22 | 0.28 | -0.13 | 0.11 | -0.03 | 1.69 | 1.53 | 1.74 | -0.02 | -0.13 | 0.15 | 0.990 | 0.833 | 160.46 | 15.0 |
| 19.5 | 0.28 | 0.23 | 0.27 | -0.13 | 0.09 | -0.06 | 1.69 | 1.52 | 1.77 | -0.05 | -0.11 | 0.09 | 0.986 | 0.843 | 166.59 | 15.3 |
| 20.0 | 0.14 | 0.24 | 0.11 | -0.06 | 0.14 | -0.07 | 1.61 | 1.59 | 1.64 | -0.09 | -0.04 | 0.05 | 0.944 | 0.854 | 173.19 | 16.3 |
| 20.5 | 0.01 | -0.01 | 0.02 | -0.10 | 0.09 | -0.09 | 1.55 | 1.52 | 1.57 | -0.04 | -0.06 | 0.05 | 0.882 | 0.879 | 182.57 | 18.3 |
| 21.0 | -0.07 | -0.06 | 0.04 | -0.08 | 0.10 | -0.11 | 1.41 | 1.41 | 1.44 | -0.07 | 0.02 | 0.00 | 0.833 | 0.853 | 181.46 | 18.7 |
| 21.5 | -0.23 | -0.27 | -0.19 | -0.05 | 0.05 | -0.06 | 1.30 | 1.25 | 1.39 | -0.15 | 0.03 | -0.06 | 0.743 | 0.884 | 192.64 | 22.5 |
| 22.0 | -0.26 | -0.25 | -0.25 | 0.04 | 0.01 | -0.02 | 1.05 | 1.01 | 1.14 | -0.10 | 0.01 | -0.05 | 0.650 | 0.823 | 183.48 | 23.6 |
| 22.5 | -0.15 | -0.12 | -0.21 | 0.06 | 0.01 | 0.03 | 0.88 | 0.83 | 0.89 | -0.06 | 0.01 | -0.01 | 0.601 | 0.722 | 164.62 | 22.0 |
| 23.0 | -0.07 | -0.08 | -0.08 | 0.03 | 0.01 | 0.02 | 0.80 | 0.79 | 0.79 | -0.04 | 0.01 | 0.01 | 0.601 | 0.661 | 154.12 | 19.9 |
| 23.5 | -0.03 | -0.02 | -0.01 | 0.03 | 0.00 | 0.01 | 0.76 | 0.76 | 0.76 | 0.00 | 0.02 | 0.01 | 0.607 | 0.624 | 148.69 | 18.3 |
| 24.0 | 0.00 | 0.03 | 0.00 | 0.02 | 0.01 | -0.01 | 0.70 | 0.70 | 0.74 | -0.02 | 0.00 | 0.01 | 0.603 | 0.593 | 144.34 | 17.5 |
| 24.5 | 0.01 | -0.01 | -0.01 | 0.01 | 0.01 | -0.02 | 0.64 | 0.65 | 0.68 | -0.01 | 0.00 | -0.02 | 0.573 | 0.573 | 142.25 | 18.2 |
| 25.0 | 0.06 | 0.03 | 0.02 | 0.02 | 0.01 | 0.00 | 0.61 | 0.59 | 0.65 | 0.00 | -0.01 | -0.01 | 0.571 | 0.538 | 136.32 | 17.2 |

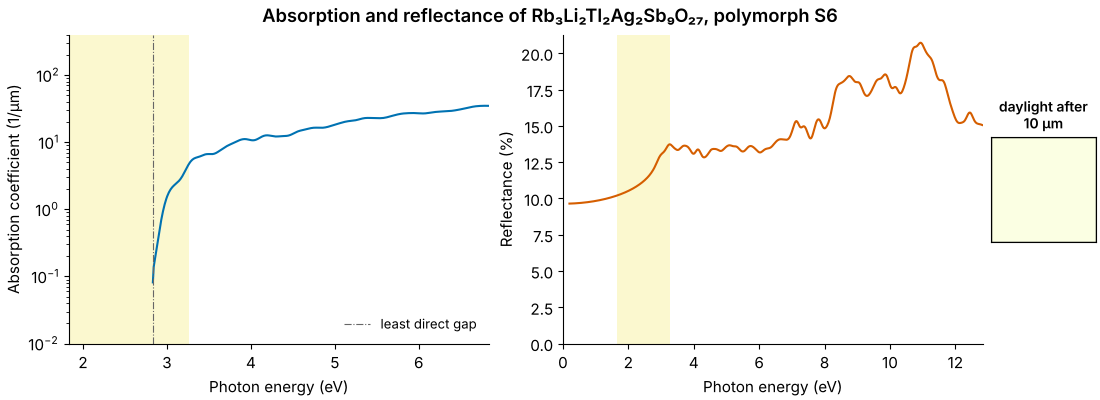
The absorption coefficient of the mean permittivity (left), and the reflectance face on as a mean over polarisations, smoothed by 0.05 eV (middle), moved up by 0.76 eV to HSE06's gap. Yellow marks the visible range. The square is the colour of daylight after 10 µm of the crystal, with no loss to reflection.

Daylight that has passed 10 µm of the crystal has the CIELAB coordinates L* 100, a* -8, b* 14, which is pale yellow-green. With no shift it has L* 51, a* 84, b* 88, which is red. Daylight and the eye are the CIE's standards, D65 and the observer of 1931.

These are the most prominent peaks of the mean ε₂ between bands below 13 eV, after smoothing by 0.1 eV. The shares are those of the transitions within 0.25 eV of each, by the shells on which they start and end.

| Energy (eV) | ε₂ | Largest shares |
| --- | --- | --- |
| 8.82 | 3.58 | O p → O p 22%, O p → Sb p 12% and O p → Sb s 11% |
| 10.70 | 3.53 | O p → O p 21%, O p → Sb p 13% and O p → Sb s 9% |

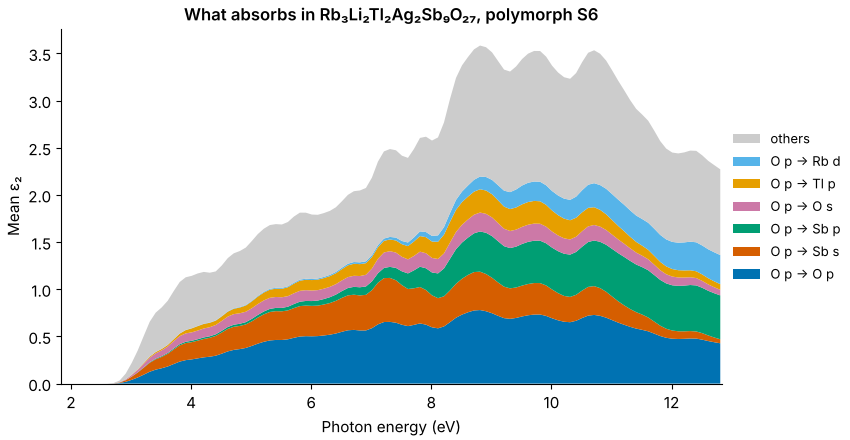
The mean ε₂, moved up by 0.76 eV to HSE06's gap, smoothed by 0.1 eV and split by the shells on which its transitions start and end. The shares are those at the coarser mesh's points, by the states' weights in the atoms' spheres.

#### Energy loss and films

A fast electron loses energy in proportion to −Im(1/ε), which peaks at a plasmon, where ε₁ passes through zero. A peak at which ε₁ stays far from zero comes from transitions between bands, and the main plasmon can lie above the range shown. Local fields, which are left out, move such peaks, and transitions above 30 eV count here only by their static part. The curve is highest near the end of its range, and isn't reliable there, since local fields can damp such a rise strongly and the calculated bands are running out.

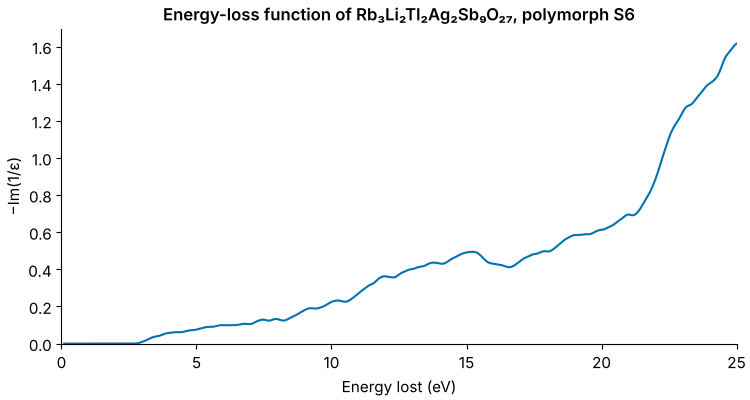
The loss function of the mean permittivity, as fast electrons would see it at small angles, moved up by 0.76 eV to HSE06's gap, smoothed by 0.1 eV.

A free-standing film of thickness d passes the share |(1 − r²) e^(iδ) / (1 − r² e^(2iδ))|² of the light, with r = (√ε − 1)/(√ε + 1) and δ = 2π √ε d/λ. The table gives it in %, for the mean permittivity.

| Wavelength (nm) | 50 nm | 200 nm | 1000 nm |
| --- | --- | --- | --- |
| 193 | 18.5 | 0.2 | 0.0 |
| 248 | 33.9 | 2.0 | 0.0 |
| 355 | 47.8 | 18.8 | 0.1 |
| 405 | 54.6 | 56.0 | 8.8 |
| 486 | 65.0 | 69.3 | 72.4 |
| 589 | 71.4 | 71.2 | 72.8 |
| 656 | 74.9 | 85.8 | 98.9 |
| 1064 | 87.7 | 77.6 | 69.6 |
| 1550 | 93.6 | 67.6 | 67.9 |
| 2500 | 97.4 | 75.9 | 67.9 |

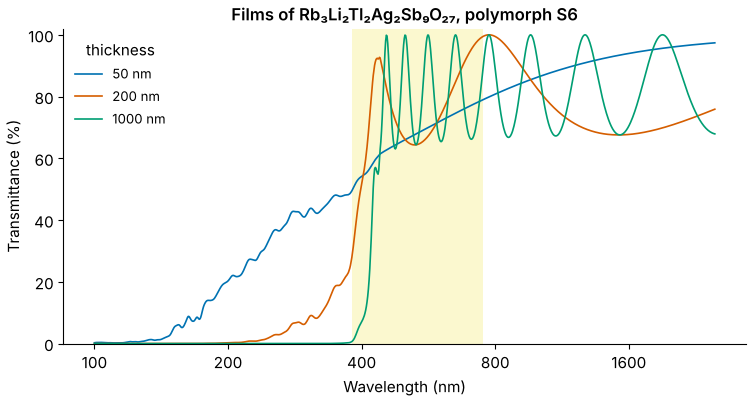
The transmittance of free-standing films of fine grains, with their interference fringes, moved up by 0.76 eV to HSE06's gap. Yellow marks the visible range.

#### Refractive index

Under the gap the principal indices are the roots of the tensor's eigenvalues, and the birefringence is the greatest less the least. The lattice's part, which lowers the index in the infrared, is left out.

| Wavelength (nm) | Least | Middle | Greatest | Mean | Birefringence |
| --- | --- | --- | --- | --- | --- |
| 486 | 1.954 | 2.029 | 2.067 | 2.017 | 0.114 |
| 589 | 1.918 | 1.973 | 2.013 | 1.968 | 0.095 |
| 656 | 1.906 | 1.956 | 1.996 | 1.952 | 0.090 |
| 1064 | 1.877 | 1.919 | 1.958 | 1.918 | 0.081 |
| 1550 | 1.869 | 1.908 | 1.948 | 1.908 | 0.079 |
| 2500 | 1.865 | 1.903 | 1.942 | 1.903 | 0.078 |
| 5000 | 1.863 | 1.901 | 1.940 | 1.901 | 0.077 |

The Abbe number is (n₅₈₉ − 1)/(n₄₈₆ − n₆₅₆) = 0.9680/0.06441 = 15. Infrared phonons and excitons, which are missing, would both lower it.

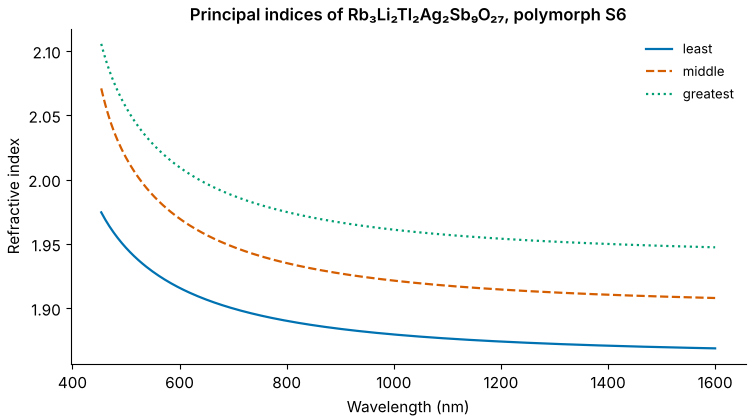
The three principal refractive indices where the crystal doesn't absorb by direct transitions, moved up by 0.76 eV to HSE06's gap. The lattice's part is left out.

Up to 2.12 eV the mean permittivity fits Sellmeier's form n² = 2.6311 + 0.9812 λ²/(λ² − 0.07310), with λ in µm, and misses by 1.8e-04 as a root mean square. From it come the group index, n − λ dn/dλ, and the dispersion of the group velocity, λ³/(2πc²) d²n/dλ². The lattice's part, which turns the dispersion negative in the infrared, is left out.

| Wavelength (nm) | Index | Group index | Dispersion (fs²/mm) |
| --- | --- | --- | --- |
| 589 | 1.968 | 2.137 | 700 |
| 656 | 1.953 | 2.077 | 540 |
| 1064 | 1.918 | 1.956 | 232 |
| 1550 | 1.909 | 1.925 | 142 |
| 2500 | 1.904 | 1.910 | 83 |

#### Excitons

The gap is indirect, so this is the exciton between the two band edges, and not the one that light makes directly. The band structure's run gave the edges' curvatures along x, y and z, as inverse masses in units of the free electron's: 0.063, 0.215, -0.010 for holes and 0.913, 1.354, 0.976 for electrons. Their means are 0.089 and 1.081, so the reduced mass is μ = 1/(0.089 + 1.081) = 0.854. With the electronic permittivity ε = 3.61, the hydrogen model binds an exciton by 13.606 eV × μ/ε² = 891 meV, at a radius of 0.529 Å × ε/μ = 2.2 Å. That radius is under 8 Å, the least at which the model is trusted here, so the number only says that the exciton is tightly bound.

#### As a solar absorber

A film of thickness d with a mirror behind it absorbs the share 1 − exp(−2αd) of each energy in the standard spectrum AM1.5G (ASTM G173, 1000 W/m²), which gives its short-circuit current J. Its dark current is taken as the emission of a perfect absorber with its gap of 2.8100 eV, without spin–orbit coupling, at 300 K: J₀ = 2πq (kT)³ (x² + 2x + 2) exp(−x)/(h³c²) = 2.05e-41 mA/cm², with q the electron's charge and x the gap over kT. So a weak edge lowers the current, and isn't allowed to raise the open-circuit voltage, V = kT ln(J/J₀ + 1)/q. The efficiency is the greatest power on the diode's curve, J × V × the fill factor, over the sunlight's. All the sunlight above the gap would give 3.0 mA/cm² and 7.0%, which is Shockley and Queisser's limit. Defects, reflection and transport are left out.

| Thickness (nm) | J (mA/cm²) | Share of the light above the gap (%) | V (V) | Fill factor | Efficiency (%) |
| --- | --- | --- | --- | --- | --- |
| 50 | 0.73 | 24 | 2.414 | 0.941 | 1.7 |
| 100 | 1.17 | 39 | 2.426 | 0.941 | 2.7 |
| 200 | 1.65 | 55 | 2.435 | 0.942 | 3.8 |
| 500 | 2.18 | 72 | 2.442 | 0.942 | 5.0 |
| 1000 | 2.46 | 81 | 2.445 | 0.942 | 5.7 |
| 2000 | 2.65 | 88 | 2.447 | 0.942 | 6.1 |
| 5000 | 2.80 | 93 | 2.449 | 0.942 | 6.4 |

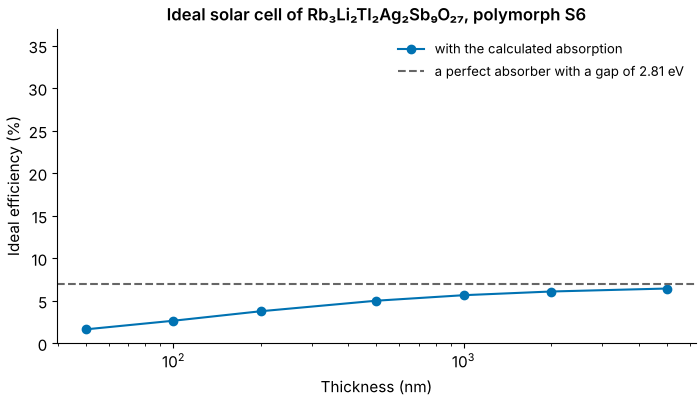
An ideal solar cell's efficiency against the film's thickness, with two passes of the light and a perfect absorber's dark current.

#### Error bars

Each value was found again from the coarser mesh's spectrum, and with the gap raised by its own error bar. Its error bar is the root of the sum of the two changes' squares. That covers the sampling of the Brillouin zone alone. The last column has each value with r²SCAN+rVV10's own gap, and so shows how much it hangs on the functional. Neither covers excitons, local fields or the lattice's motion.

|  | Finer mesh | Coarser mesh | Gap raised by its error bar | ± | With no shift |
| --- | --- | --- | --- | --- | --- |
| Mean electronic permittivity after the shift | 3.612 | 3.618 | 3.595 | 0.019 | 3.879 |
| Least principal permittivity | 3.467 | 3.468 | 3.452 | 0.016 | 3.706 |
| Greatest principal permittivity | 3.760 | 3.775 | 3.741 | 0.024 | 4.047 |
| Mean index at 589 nm | 1.9680 | 1.9704 | 1.9609 | 0.0076 | – |
| Birefringence at 589 nm without local fields | 0.0948 | 0.0983 | 0.0931 | 0.0039 | – |
| Abbe number | 15.0 | 14.8 | 15.9 | 0.9 | – |
| Energy at which absorption first reaches 1 per µm (eV) | 2.958 | 3.015 | 3.013 | 0.079 | 2.226 |
| Absorption 0.5 eV above the least direct gap (1/µm) | 5.79 | 3.34 | 5.89 | 2.45 | 4.41 |
| Absorption 1 eV above the least direct gap (1/µm) | 10.30 | 8.17 | 10.46 | 2.14 | 8.15 |
| Ideal solar efficiency of a 500 nm film (%) | 5.02 | 4.51 | 4.43 | 0.78 | 16.61 |
| Ideal solar efficiency of a 2 µm film (%) | 6.10 | 5.61 | 5.44 | 0.83 | 19.52 |
| Solar limit of a perfect absorber with the same gap (%) | 6.97 | 6.97 | 6.21 | 0.77 | 21.77 |
| Reflectance at 589 nm (%) | 10.64 | 10.67 | 10.53 | 0.11 | 12.93 |

The error bar of HSE06's gaps is the 0.0569 eV between its two meshes, and covers the mesh alone.

#### Limits

The shift rests on HSE06. Another hybrid can give another gap, which the error bars don't cover.

The exciton's radius is too small for the hydrogen model, so its binding is only a rough size.

Local fields differ between the axes, so they can change the birefringence by far more than its error bar here. A self-consistent response to a field includes them, and this spectrum doesn't.

Gaussians at a few k-points give the absorption just above the edge as separate bumps, and what they spill under the least direct gap is cut from ε₂ but kept in ε₁. So the onset and any thin film's efficiency are rough.



Further known sources of error: the limited number of empty bands.

## Carrier masses of Rb3Li2Tl2Ag2Sb9O27 (S6)

The bands are VASP's, in r²SCAN, with a Hubbard U where the polymorph has one.

The values are those of state S6, which stands for the polymorph.

### The bands

The cell, in Å, is the one relaxed in r²SCAN+rVV10, with 45 atoms. Tensors below are in its Cartesian frame, directions in square brackets are the nearest short multiples of its vectors, within 8°, and k-points are fractions of its reciprocal vectors.

```
    8.4776     0.0000     0.0000
    3.8595     8.2058     0.0000
    1.4833    -0.1032     9.4302
```

The density was found in r²SCAN without spin–orbit coupling, in VASP, with plane waves to 500 eV on a 4×3×3 mesh. rVV10, which serves the forces, is left out.

VASP printed these iterations, with the energy, its change and the residuals:

```
       N       E                     dE             d eps       ncg     rms          rms(c)
DAV:   1    -0.679944569949E+03   -0.67994E+03   -0.22659E+02 15744   0.191E+02    0.751E+01
DAV:   2    -0.661446377902E+03    0.18498E+02   -0.74167E+01 16488   0.116E+02    0.460E+01
DAV:   3    -0.661637755532E+03   -0.19138E+00   -0.22869E+01 17048   0.440E+01    0.233E+01
DAV:   4    -0.661334726355E+03    0.30303E+00   -0.50947E+00 17552   0.331E+01    0.293E+00
DAV:   5    -0.661371621532E+03   -0.36895E-01   -0.56949E-01 18224   0.664E+00    0.242E+00
DAV:   6    -0.661374478891E+03   -0.28574E-02   -0.10871E-01 17776   0.339E+00    0.822E-01
DAV:   7    -0.661378412713E+03   -0.39338E-02   -0.44638E-02 17912   0.231E+00    0.146E+00
DAV:   8    -0.661379502094E+03   -0.10894E-02   -0.12219E-02 18224   0.803E-01    0.140E+00
DAV:   9    -0.661380093414E+03   -0.59132E-03   -0.54114E-03 17928   0.473E-01    0.240E+00
DAV:  10    -0.661380466257E+03   -0.37284E-03   -0.36816E-03 14584   0.551E-01    0.369E+00
DAV:  11    -0.661380664782E+03   -0.19853E-03   -0.23459E-03 14872   0.439E-01    0.315E+00
DAV:  12    -0.661380714520E+03   -0.49738E-04   -0.70115E-04  8944   0.255E-01    0.328E+00
DAV:  13    -0.661380729821E+03   -0.15300E-04   -0.38606E-04  7848   0.215E-01    0.311E+00
DAV:  14    -0.661380722195E+03    0.76257E-05   -0.23080E-04  7552   0.215E-01    0.289E+00
DAV:  15    -0.661380711581E+03    0.10615E-04   -0.54910E-04  9424   0.235E-01    0.165E+00
DAV:  16    -0.661380645135E+03    0.66446E-04   -0.14624E-04  7296   0.172E-01    0.135E+00
DAV:  17    -0.661380484344E+03    0.16079E-03   -0.20548E-04  7232   0.189E-01    0.757E-01
DAV:  18    -0.661380392535E+03    0.91810E-04   -0.22881E-04  7928   0.197E-01    0.634E-01
DAV:  19    -0.661380351895E+03    0.40640E-04   -0.16765E-04  6848   0.160E-01    0.321E-01
DAV:  20    -0.661380355245E+03   -0.33501E-05   -0.16274E-04  6760   0.211E-01    0.582E-02
DAV:  21    -0.661380353494E+03    0.17513E-05   -0.22927E-04  7112   0.151E-01    0.804E-02
DAV:  22    -0.661380367017E+03   -0.13523E-04   -0.10721E-04  6104   0.208E-01    0.765E-02
DAV:  23    -0.661380375105E+03   -0.80883E-05   -0.85770E-05  5952   0.115E-01
   1 F= -.66138038E+03 E0= -.66138038E+03  d E =-.115294E-11
```

Transport needs the bands' slopes within a few kT of each edge, which a uniform mesh smooths over where a valley is narrow. So the levels were found on a 6×6×6 mesh. It wasn't refined, though some bands bend sharply, so a light valley may come out too heavy. The mesh has 112 distinct k-points. 14 valence and 2 conduction bands come within 1.2 eV of the edges, and BoltzTraP2 fitted each by a Fourier series that reaches 104 Å in real space. The density, the levels and the fit took 20249 s on 16 CPUs (AMD EPYC).

These are the levels in eV that VASP returned at those k-points, beginning with the nearest to either edge. V1 is the highest valence level and C1 the lowest conduction level.

| k | V3 | V2 | V1 | C1 | C2 |
| --- | --- | --- | --- | --- | --- |
| (0, 0, 0) | 2.6952 | 2.7453 | 3.1407 | 5.2380 | 6.5247 |
| (0.5, 0.5, 0.167) | 2.7342 | 2.7940 | 3.1728 | 5.7122 | 6.6317 |
| (0.5, 0.5, 0) | 2.7288 | 2.8023 | 3.1711 | 5.6631 | 6.6648 |
| (0.5, 0.5, 0.333) | 2.7518 | 2.7920 | 3.1704 | 5.8311 | 6.5753 |
| (0.5, 0.5, 0.5) | 2.7591 | 2.8001 | 3.1663 | 5.9099 | 6.4978 |
| (0.333, 0.333, −0.167) | 2.7011 | 2.7810 | 3.1660 | 5.6452 | 6.5370 |
| (0.333, 0.333, 0) | 2.7167 | 2.7783 | 3.1628 | 5.5531 | 6.5445 |
| (0.333, 0.5, −0.167) | 2.7214 | 2.7890 | 3.1624 | 5.7127 | 6.6199 |
| (0.333, 0.5, 0) | 2.7362 | 2.7877 | 3.1614 | 5.6544 | 6.5982 |
| (0.333, 0.333, −0.333) | 2.7067 | 2.8001 | 3.1610 | 5.8038 | 6.2696 |
| (0.5, 0.333, −0.333) | 2.7539 | 2.7908 | 3.1608 | 5.8997 | 6.1520 |
| (0.5, 0.333, −0.167) | 2.7445 | 2.7811 | 3.1603 | 5.7608 | 6.3324 |
| (0.5, 0.333, 0.333) | 2.7403 | 2.7826 | 3.1601 | 5.7488 | 6.3118 |
| (0.333, 0.5, 0.167) | 2.7498 | 2.7823 | 3.1596 | 5.6961 | 6.5264 |
| (0.333, 0.333, 0.167) | 2.7335 | 2.7787 | 3.1592 | 5.5597 | 6.4971 |
| (0.5, 0.333, 0.5) | 2.7547 | 2.7927 | 3.1582 | 5.8722 | 6.1889 |
| (0.5, 0.333, 0.167) | 2.7245 | 2.7910 | 3.1574 | 5.6715 | 6.4022 |
| (0.333, 0.5, −0.333) | 2.7166 | 2.7989 | 3.1568 | 5.8384 | 6.5258 |
| (0.333, 0.333, 0.333) | 2.7483 | 2.7824 | 3.1557 | 5.6618 | 6.4116 |
| (0.5, 0.333, 0) | 2.7318 | 2.7920 | 3.1551 | 5.6723 | 6.4702 |
| (0.333, 0.333, 0.5) | 2.7287 | 2.8053 | 3.1540 | 5.8181 | 6.2397 |
| (0.333, 0.5, 0.333) | 2.7518 | 2.7930 | 3.1535 | 5.8145 | 6.4620 |
| (0.167, 0.333, 0) | 2.7252 | 2.7622 | 3.1506 | 5.4856 | 6.4944 |
| (0.333, 0.5, 0.5) | 2.7357 | 2.8064 | 3.1494 | 5.9078 | 6.4522 |
| (0.167, 0.167, 0) | 2.6997 | 2.7523 | 3.1474 | 5.3398 | 6.5084 |
| (0.333, 0.167, −0.333) | 2.7076 | 2.7891 | 3.1474 | 5.7923 | 5.9325 |
| (0.167, 0.167, −0.167) | 2.6901 | 2.7649 | 3.1468 | 5.4282 | 6.4219 |
| (0.167, 0.333, −0.167) | 2.7125 | 2.7724 | 3.1467 | 5.5521 | 6.4875 |
| (0.167, 0.333, 0.167) | 2.7319 | 2.7672 | 3.1462 | 5.5217 | 6.4743 |
| (0.333, 0.167, −0.167) | 2.7054 | 2.7641 | 3.1462 | 5.6044 | 6.1952 |
| (0.333, 0.167, 0.5) | 2.7214 | 2.7910 | 3.1431 | 5.6340 | 6.1351 |
| (0.167, 0.167, 0.167) | 2.7103 | 2.7583 | 3.1419 | 5.3482 | 6.4829 |
| (0.333, 0.167, 0.333) | 2.7358 | 2.7665 | 3.1393 | 5.4794 | 6.3693 |
| (0.5, 0.167, 0.5) | 2.7476 | 2.7753 | 3.1392 | 5.6376 | 6.2056 |
| (0.167, 0.167, −0.333) | 2.6753 | 2.7939 | 3.1386 | 5.6100 | 6.0591 |
| (0.333, 0.167, 0) | 2.7061 | 2.7575 | 3.1385 | 5.4708 | 6.4573 |
| (0.5, 0.167, −0.333) | 2.7434 | 2.7791 | 3.1380 | 5.7212 | 6.0834 |
| (0.333, −0.333, −0.333) | 2.7371 | 2.7834 | 3.1364 | 5.8746 | 6.1764 |
| (0, 0, 0.167) | 2.6947 | 2.7558 | 3.1363 | 5.2851 | 6.4822 |
| (0, 0.167, 0) | 2.7108 | 2.7476 | 3.1363 | 5.3183 | 6.4711 |
| (0.5, 0.167, 0.333) | 2.7358 | 2.7656 | 3.1360 | 5.5956 | 6.2608 |
| (0.333, −0.333, 0.167) | 2.7526 | 2.7743 | 3.1359 | 5.7516 | 6.2237 |
| (0.333, −0.333, −0.167) | 2.7461 | 2.7804 | 3.1359 | 5.7703 | 6.3201 |
| (0.333, 0.167, 0.167) | 2.7174 | 2.7631 | 3.1358 | 5.4260 | 6.4484 |
| (0.167, 0.333, −0.333) | 2.6973 | 2.7958 | 3.1355 | 5.7018 | 6.3383 |
| (0.333, −0.333, 0.333) | 2.7463 | 2.7861 | 3.1352 | 5.8442 | 6.1415 |
| (0.167, 0.333, 0.333) | 2.7244 | 2.7893 | 3.1344 | 5.6539 | 6.3736 |
| (0.167, 0.167, 0.333) | 2.7129 | 2.7810 | 3.1343 | 5.4633 | 6.2944 |
| (0.167, 0.5, 0) | 2.7586 | 2.7639 | 3.1334 | 5.6136 | 6.4345 |
| (0, 0.167, 0.167) | 2.7132 | 2.7583 | 3.1333 | 5.3831 | 6.4444 |
| (0.333, −0.333, 0) | 2.7608 | 2.7734 | 3.1331 | 5.7204 | 6.3228 |
| (0.167, 0, −0.167) | 2.7048 | 2.7562 | 3.1325 | 5.4097 | 6.2644 |
| (0.333, −0.333, 0.5) | 2.7437 | 2.7896 | 3.1324 | 5.9285 | 6.0973 |
| (0.167, 0.167, 0.5) | 2.6865 | 2.8046 | 3.1318 | 5.6754 | 5.9572 |
| (0.167, 0.5, 0.167) | 2.7468 | 2.7735 | 3.1317 | 5.6570 | 6.4002 |
| (0.167, 0, 0) | 2.7024 | 2.7439 | 3.1301 | 5.2993 | 6.5182 |
| (0.167, 0, 0.167) | 2.7024 | 2.7489 | 3.1241 | 5.2812 | 6.5014 |
| (0, 0.167, −0.167) | 2.7049 | 2.7557 | 3.1298 | 5.3514 | 6.4403 |
| (0.5, 0.167, −0.167) | 2.7377 | 2.7700 | 3.1293 | 5.7562 | 6.0277 |
| (0.167, 0.5, −0.167) | 2.7488 | 2.7720 | 3.1292 | 5.6702 | 6.4940 |
| (0.5, 0, 0.5) | 2.7487 | 2.7616 | 3.1278 | 5.5132 | 6.3119 |
| (0.167, 0, −0.333) | 2.6940 | 2.7852 | 3.1277 | 5.6135 | 5.9000 |
| (0.167, 0.333, 0.5) | 2.7020 | 2.8070 | 3.1273 | 5.7993 | 6.2005 |
| (0, 0, 0.333) | 2.6866 | 2.7845 | 3.1264 | 5.4363 | 6.0955 |
| (0.333, 0, −0.333) | 2.7270 | 2.7743 | 3.1263 | 5.7015 | 5.9191 |
| (0.5, 0.167, 0.167) | 2.7313 | 2.7711 | 3.1251 | 5.6115 | 6.2427 |
| (0.333, 0, 0.5) | 2.7216 | 2.7738 | 3.1243 | 5.5217 | 6.1934 |
| (0, 0.333, 0) | 2.7406 | 2.7595 | 3.1235 | 5.4903 | 6.3984 |
| (0.5, 0, 0.333) | 2.7444 | 2.7577 | 3.1230 | 5.5431 | 6.2360 |
| (0, 0.167, 0.333) | 2.7039 | 2.7850 | 3.1219 | 5.5499 | 6.1188 |
| (0, 0, 0.5) | 2.6698 | 2.8025 | 3.1215 | 5.6526 | 5.7773 |
| (0.167, 0, 0.5) | 2.6817 | 2.7934 | 3.1214 | 5.5710 | 5.9449 |
| (0, 0.333, 0.167) | 2.7377 | 2.7661 | 3.1210 | 5.5573 | 6.4097 |
| (0.167, 0.5, 0.333) | 2.7316 | 2.7880 | 3.1208 | 5.7764 | 6.3991 |
| (0.167, 0, 0.333) | 2.7007 | 2.7701 | 3.1199 | 5.3682 | 6.3209 |
| (0.5, 0.167, 0) | 2.7447 | 2.7695 | 3.1197 | 5.6785 | 6.1352 |
| (0.167, 0.5, −0.333) | 2.7316 | 2.7868 | 3.1193 | 5.7939 | 6.5376 |
| (0.333, 0, −0.167) | 2.7264 | 2.7610 | 3.1191 | 5.6351 | 5.9986 |
| (0.333, −0.167, −0.333) | 2.7547 | 2.7627 | 3.1191 | 5.7592 | 6.0311 |
| (0, 0.167, −0.333) | 2.6919 | 2.7817 | 3.1190 | 5.4862 | 6.2210 |
| (0.333, −0.167, 0.5) | 2.7485 | 2.7646 | 3.1181 | 5.6439 | 6.1693 |
| (0, 0.333, −0.167) | 2.7429 | 2.7585 | 3.1173 | 5.5250 | 6.3851 |
| (0.333, 0, 0.333) | 2.7212 | 2.7544 | 3.1170 | 5.4117 | 6.4066 |
| (0.333, −0.167, 0.333) | 2.7340 | 2.7624 | 3.1153 | 5.5656 | 6.2463 |
| (0.167, −0.167, −0.167) | 2.7313 | 2.7613 | 3.1149 | 5.5296 | 6.2877 |
| (0, 0.5, 0) | 2.7463 | 2.7784 | 3.1147 | 5.5834 | 6.3753 |
| (0, 0.167, 0.5) | 2.6823 | 2.7995 | 3.1141 | 5.6938 | 5.9101 |
| (0.167, −0.167, 0) | 2.7217 | 2.7563 | 3.1127 | 5.4149 | 6.4114 |
| (0.167, −0.333, 0) | 2.7408 | 2.7779 | 3.1121 | 5.5900 | 6.3383 |
| (0.167, 0.5, 0.5) | 2.7224 | 2.7957 | 3.1120 | 5.8648 | 6.4505 |
| (0.333, −0.167, −0.167) | 2.7471 | 2.7707 | 3.1120 | 5.7333 | 6.0568 |
| (0.167, −0.333, 0.167) | 2.7378 | 2.7752 | 3.1115 | 5.6020 | 6.2919 |
| (0, 0.5, 0.167) | 2.7489 | 2.7742 | 3.1112 | 5.6332 | 6.3927 |
| (0.167, −0.333, −0.167) | 2.7511 | 2.7733 | 3.1112 | 5.6728 | 6.4123 |
| (0.167, −0.167, −0.333) | 2.7281 | 2.7768 | 3.1105 | 5.7242 | 5.9720 |
| (0.333, 0, 0) | 2.7116 | 2.7559 | 3.1092 | 5.4816 | 6.2529 |
| (0.333, 0, 0.167) | 2.7128 | 2.7497 | 3.1091 | 5.4016 | 6.4293 |
| (0.5, 0, 0.167) | 2.7402 | 2.7612 | 3.1088 | 5.6207 | 6.0746 |
| (0.167, −0.167, 0.167) | 2.7244 | 2.7519 | 3.1086 | 5.3933 | 6.3854 |
| (0.333, −0.167, 0.167) | 2.7260 | 2.7657 | 3.1086 | 5.5595 | 6.2501 |
| (0, 0.333, 0.333) | 2.7236 | 2.7830 | 3.1082 | 5.7074 | 6.3101 |
| (0, 0.333, −0.333) | 2.7261 | 2.7766 | 3.1059 | 5.6495 | 6.3323 |
| (0.167, −0.333, 0.333) | 2.7334 | 2.7753 | 3.1057 | 5.6995 | 6.2502 |
| (0.167, −0.333, −0.333) | 2.7487 | 2.7743 | 3.1051 | 5.8171 | 6.2426 |
| (0.167, −0.167, 0.333) | 2.7173 | 2.7639 | 3.1048 | 5.4711 | 6.3003 |
| (0.333, −0.167, 0) | 2.7322 | 2.7744 | 3.1047 | 5.6220 | 6.1902 |
| (0.167, −0.167, 0.5) | 2.7082 | 2.7809 | 3.1045 | 5.6497 | 6.0567 |
| (0.167, −0.333, 0.5) | 2.7315 | 2.7793 | 3.0996 | 5.8366 | 6.1761 |
| (0, 0.5, 0.333) | 2.7389 | 2.7776 | 3.0995 | 5.7529 | 6.4388 |
| (0.5, 0, 0) | 2.7348 | 2.7717 | 3.0995 | 5.6796 | 5.9808 |
| (0, 0.333, 0.5) | 2.7080 | 2.7909 | 3.0987 | 5.7890 | 6.2037 |
| (0, 0.5, 0.5) | 2.7228 | 2.7841 | 3.0907 | 5.8298 | 6.4709 |

BoltzTraP2 returned 3.1733 eV for the valence band's top and 5.2380 eV for the conduction band's bottom. Their difference is a gap of 2.065 eV, against 2.049 eV in the run that relaxed the cell, which had rVV10 and other settings. A semilocal gap is too narrow, and a hybrid functional widens it by mixing in exact exchange. In separate runs in our DFT code, the dielectric-dependent hybrid of r²SCAN made this state's gap 1.786 eV wider than r²SCAN did, so for transport the two sides were moved that much further apart. That matters only for carriers that heat excites across it, and leaves the masses as they are.

A series can swing between its points, so 40 further k-points beside the edges were calculated and kept out of the fit:

| k | V1 calculated | V1 fitted | C1 calculated | C1 fitted |
| --- | --- | --- | --- | --- |
| (0.005, −0.012, −0.007) | 3.1406 | 3.1406 | 5.2388 | 5.2389 |
| (−0.026, −0.009, 0.019) | 3.1406 | 3.1406 | 5.2411 | 5.2414 |
| (−0.016, 0.032, −0.047) | 3.1394 | 3.1394 | 5.2433 | 5.2447 |
| (−0.068, 0.059, 0.038) | 3.1355 | 3.1357 | 5.2740 | 5.2741 |
| (0.005, −0.012, 0.159) | 3.1363 | 3.1363 | 5.2786 | 5.2792 |
| (−0.026, −0.009, 0.185) | 3.1359 | 3.1359 | 5.3084 | 5.3058 |
| (−0.016, 0.032, 0.12) | 3.1384 | 3.1384 | 5.2734 | 5.2749 |
| (−0.068, 0.059, 0.205) | 3.1321 | 3.1320 | 5.3758 | 5.3740 |
| (0.005, 0.155, −0.007) | 3.1373 | 3.1374 | 5.3066 | 5.3068 |
| (−0.026, 0.158, 0.019) | 3.1336 | 3.1337 | 5.3208 | 5.3205 |
| (−0.016, 0.199, −0.047) | 3.1309 | 3.1308 | 5.3505 | 5.3518 |
| (−0.068, 0.226, 0.038) | 3.1223 | 3.1223 | 5.4152 | 5.4138 |
| (0.171, −0.012, −0.007) | 3.1283 | 3.1283 | 5.3092 | 5.3083 |
| (0.14, −0.009, 0.019) | 3.1315 | 3.1315 | 5.2777 | 5.2795 |
| (0.15, 0.032, −0.047) | 3.1364 | 3.1365 | 5.3035 | 5.3015 |
| (0.099, 0.059, 0.038) | 3.1402 | 3.1402 | 5.2571 | 5.2590 |
| (0.171, −0.012, 0.159) | 3.1225 | 3.1224 | 5.2840 | 5.2843 |
| (0.14, −0.009, 0.185) | 3.1251 | 3.1251 | 5.2799 | 5.2785 |
| (0.15, 0.032, 0.12) | 3.1313 | 3.1312 | 5.2688 | 5.2705 |
| (0.099, 0.059, 0.205) | 3.1333 | 3.1333 | 5.2957 | 5.2911 |
| (0.338, 0.322, −0.174) | 3.1654 | 3.1654 | 5.6507 | 5.6518 |
| (0.307, 0.325, −0.148) | 3.1642 | 3.1643 | 5.6088 | 5.6075 |
| (0.317, 0.365, −0.214) | 3.1653 | 3.1654 | 5.6872 | 5.6875 |
| (0.265, 0.392, −0.129) | 3.1606 | 3.1606 | 5.6126 | 5.6116 |
| (−0.495, 0.488, −0.007) | 3.1710 | 3.1710 | 5.6637 | 5.6636 |
| (0.474, 0.491, 0.019) | 3.1710 | 3.1710 | 5.6622 | 5.6621 |
| (0.484, −0.468, −0.047) | 3.1703 | 3.1703 | 5.6680 | 5.6682 |
| (0.432, −0.441, 0.038) | 3.1652 | 3.1653 | 5.6854 | 5.6845 |
| (−0.495, 0.488, 0.159) | 3.1726 | 3.1726 | 5.7060 | 5.7058 |
| (0.474, 0.491, 0.185) | 3.1721 | 3.1721 | 5.7180 | 5.7181 |
| (0.484, −0.468, 0.12) | 3.1713 | 3.1714 | 5.6963 | 5.6957 |
| (0.432, −0.441, 0.205) | 3.1663 | 3.1663 | 5.7622 | 5.7678 |
| (−0.495, 0.488, 0.326) | 3.1707 | 3.1706 | 5.8219 | 5.8202 |
| (0.474, 0.491, 0.352) | 3.1690 | 3.1690 | 5.8387 | 5.8395 |
| (0.484, −0.468, 0.286) | 3.1708 | 3.1707 | 5.8071 | 5.8133 |
| (0.432, −0.441, 0.371) | 3.1624 | 3.1624 | 5.8875 | 5.8948 |
| (−0.495, 0.488, 0.493) | 3.1662 | 3.1662 | 5.9096 | 5.9095 |
| (0.474, 0.491, −0.481) | 3.1660 | 3.1661 | 5.9090 | 5.9085 |
| (0.484, −0.468, 0.453) | 3.1659 | 3.1659 | 5.9089 | 5.9102 |
| (0.432, −0.441, −0.462) | 3.1611 | 3.1612 | 5.9136 | 5.9119 |

Over all the bands, weighted by how near each level is to its edge, the root mean square miss is 0.9 meV. The series doesn't overshoot the calculated edges.

### Valleys and band edges

A valley is a minimum of a band's distance from the gap. Minima with a barrier of under 15 meV between them count as one valley, which is placed at a point of symmetry if it holds one, and its depth is that of its lowest point. These lie within 0.3 eV of their edge. Copies are those that symmetry makes, less any that are joined in that way, and more copies or bands hold more carriers at the same energy.

| Carriers | k | Depth (eV) | Copies | Bands |
| --- | --- | --- | --- | --- |
| holes | (0.5, 0.5, 0) | 0.000 | 1 | 1 |
| electrons | (0, 0, 0) | 0.000 | 1 | 1 |

The highest valence band is 0.08 eV wide among the calculated points, and the lowest conduction band 0.69 eV.

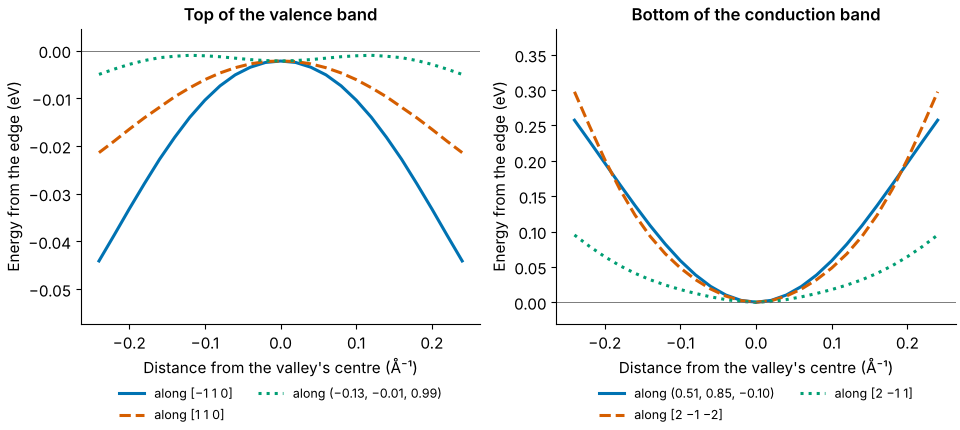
The interpolated bands of Rb3Li2Tl2Ag2Sb9O27 (S6) near each edge, in r²SCAN, along the three principal axes of that side's conductivity. Thick lines are the band at the edge, and thin ones any of the next three that come into view. The two panels have their own scales.

The band at the holes' edge, in eV from that edge, through k = (0.5, 0.5, 0):

| Distance (Å⁻¹) | Along [−1 1 0] | Along [1 1 0] | Along (−0.13, −0.01, 0.99) |
| --- | --- | --- | --- |
| −0.24 | −0.0441 | −0.0214 | −0.0050 |
| −0.22 | −0.0387 | −0.0190 | −0.0039 |
| −0.20 | −0.0332 | −0.0165 | −0.0029 |
| −0.18 | −0.0279 | −0.0141 | −0.0021 |
| −0.16 | −0.0228 | −0.0119 | −0.0015 |
| −0.14 | −0.0182 | −0.0097 | −0.0012 |
| −0.12 | −0.0140 | −0.0078 | −0.0010 |
| −0.10 | −0.0104 | −0.0061 | −0.0011 |
| −0.08 | −0.0074 | −0.0047 | −0.0013 |
| −0.06 | −0.0051 | −0.0036 | −0.0016 |
| −0.04 | −0.0035 | −0.0028 | −0.0019 |
| −0.02 | −0.0025 | −0.0023 | −0.0021 |
| 0.00 | −0.0022 | −0.0022 | −0.0022 |
| 0.02 | −0.0025 | −0.0023 | −0.0021 |
| 0.04 | −0.0035 | −0.0028 | −0.0019 |
| 0.06 | −0.0051 | −0.0036 | −0.0016 |
| 0.08 | −0.0074 | −0.0047 | −0.0013 |
| 0.10 | −0.0104 | −0.0061 | −0.0011 |
| 0.12 | −0.0140 | −0.0078 | −0.0010 |
| 0.14 | −0.0182 | −0.0097 | −0.0012 |
| 0.16 | −0.0228 | −0.0119 | −0.0015 |
| 0.18 | −0.0279 | −0.0141 | −0.0021 |
| 0.20 | −0.0332 | −0.0165 | −0.0029 |
| 0.22 | −0.0387 | −0.0190 | −0.0039 |
| 0.24 | −0.0441 | −0.0214 | −0.0050 |

Its rise is its mean move away from the gap at ±0.04 Å⁻¹, and a parabola has m/mₑ = 3.81 eV Å² × k² over that rise. These masses are the fitted series' at this one point, and the next section's average over all the warm carriers. A rise that is smaller than the fit's miss of 0.9 meV gives only a rough one.

| Along | Rise (meV) | Mass (mₑ) |
| --- | --- | --- |
| [−1 1 0] | 1.30 | 4.7 |
| [1 1 0] | 0.60 | 10 |
| (−0.13, −0.01, 0.99) | −0.30 | bends towards the gap |

The band at the electrons' edge, in eV from that edge, through k = (0, 0, 0):

| Distance (Å⁻¹) | Along (0.51, 0.85, −0.10) | Along [2 −1 −2] | Along [2 −1 1] |
| --- | --- | --- | --- |
| −0.24 | 0.2575 | 0.2977 | 0.0951 |
| −0.22 | 0.2275 | 0.2489 | 0.0789 |
| −0.20 | 0.1970 | 0.2020 | 0.0644 |
| −0.18 | 0.1665 | 0.1597 | 0.0517 |
| −0.16 | 0.1368 | 0.1233 | 0.0409 |
| −0.14 | 0.1084 | 0.0932 | 0.0318 |
| −0.12 | 0.0822 | 0.0685 | 0.0243 |
| −0.10 | 0.0587 | 0.0484 | 0.0179 |
| −0.08 | 0.0386 | 0.0319 | 0.0124 |
| −0.06 | 0.0223 | 0.0187 | 0.0076 |
| −0.04 | 0.0102 | 0.0087 | 0.0037 |
| −0.02 | 0.0026 | 0.0022 | 0.0010 |
| 0.00 | 0.0000 | 0.0000 | 0.0000 |
| 0.02 | 0.0026 | 0.0022 | 0.0010 |
| 0.04 | 0.0102 | 0.0087 | 0.0037 |
| 0.06 | 0.0223 | 0.0187 | 0.0076 |
| 0.08 | 0.0386 | 0.0319 | 0.0124 |
| 0.10 | 0.0587 | 0.0484 | 0.0179 |
| 0.12 | 0.0822 | 0.0685 | 0.0243 |
| 0.14 | 0.1084 | 0.0932 | 0.0318 |
| 0.16 | 0.1368 | 0.1233 | 0.0409 |
| 0.18 | 0.1665 | 0.1597 | 0.0517 |
| 0.20 | 0.1970 | 0.2020 | 0.0644 |
| 0.22 | 0.2275 | 0.2489 | 0.0789 |
| 0.24 | 0.2575 | 0.2977 | 0.0951 |

Its rises and masses are found in the same way.

| Along | Rise (meV) | Mass (mₑ) |
| --- | --- | --- |
| (0.51, 0.85, −0.10) | 10.20 | 0.60 |
| [2 −1 −2] | 8.70 | 0.70 |
| [2 −1 1] | 3.70 | 1.6 |

### Effective masses

The mass that counts for conduction averages over every valley and band that the carriers occupy. With one time τ between collisions, σ = ne²τ/m, so the calculated σ/τ and n give the tensor 1/m without any knowledge of τ.

For holes at 300 K, BoltzTraP2 returned these densities and conductivities, with σ/τ in 10¹⁶ S/(m s):

| Fermi level into the band (eV) | Holes per cm³ | xx | xy | xz | yy | yz | zz |
| --- | --- | --- | --- | --- | --- | --- | --- |
| −0.290 | 1.05×10¹⁶ | 0.0019 | −0.0008 | 0.0002 | 0.0025 | −0.0001 | 0.0004 |
| −0.270 | 2.29×10¹⁶ | 0.0041 | −0.0017 | 0.0004 | 0.0055 | −0.0002 | 0.0008 |
| −0.250 | 4.96×10¹⁶ | 0.0090 | −0.0037 | 0.0009 | 0.0119 | −0.0003 | 0.0018 |
| −0.230 | 1.07×10¹⁷ | 0.0194 | −0.0080 | 0.0019 | 0.0257 | −0.0007 | 0.0039 |
| −0.210 | 2.33×10¹⁷ | 0.0421 | −0.0174 | 0.0042 | 0.0558 | −0.0016 | 0.0085 |
| −0.190 | 5.05×10¹⁷ | 0.0912 | −0.0378 | 0.0091 | 0.1209 | −0.0035 | 0.0183 |
| −0.170 | 1.09×10¹⁸ | 0.1975 | −0.0818 | 0.0197 | 0.2620 | −0.0076 | 0.0397 |
| −0.150 | 2.37×10¹⁸ | 0.4276 | −0.1772 | 0.0426 | 0.5672 | −0.0165 | 0.0861 |
| −0.130 | 5.13×10¹⁸ | 0.9246 | −0.3833 | 0.0922 | 1.2264 | −0.0356 | 0.1862 |
| −0.110 | 1.11×10¹⁹ | 1.9936 | −0.8274 | 0.1990 | 2.6442 | −0.0767 | 0.4017 |
| −0.090 | 2.39×10¹⁹ | 4.2721 | −1.7772 | 0.4274 | 5.6657 | −0.1643 | 0.8624 |
| −0.070 | 5.10×10¹⁹ | 9.0365 | −3.7776 | 0.9084 | 11.9823 | −0.3471 | 1.8313 |

Between those rows, the 1.0×10¹⁷ holes per cm³ of a net doping of 10¹⁷ have this σ/τ, in the same unit:

```
    0.018067    -0.007484     0.001800
   -0.007484     0.023965    -0.000696
    0.001800    -0.000696     0.003635
```

Dividing by ne²/mₑ = 0.2818, also in that unit, gives 1/m in 1/mₑ:

```
    0.06411    -0.02656     0.00639
   -0.02656     0.08504    -0.00247
    0.00639    -0.00247     0.01290
```

Its principal masses are 9.7 along [−1 1 0], 22 along [1 1 0] and over 30 along (−0.13, −0.01, 0.99). The conductivity mass of grains side by side is their harmonic mean, 18.5 mₑ. The Fermi level lies 0.232 eV from the edge, inside the gap, where one parabolic band of free electrons would hold 3.20×10¹⁵ per cm³. The density-of-states mass is therefore (1.00×10¹⁷/3.20×10¹⁵)^(2/3) = 9.93 mₑ.

With four different tenths of the k-points left out of the fit, though never the two at the edges, the conductivity mass is 18.60, 18.58, 18.49 and 18.52. Its largest change, 0.092 mₑ, is taken as the error from the sampling.

For electrons at 300 K, BoltzTraP2 returned these densities and conductivities, with σ/τ in 10¹⁶ S/(m s):

| Fermi level into the band (eV) | Electrons per cm³ | xx | xy | xz | yy | yz | zz |
| --- | --- | --- | --- | --- | --- | --- | --- |
| −0.200 | 1.16×10¹⁶ | 0.0288 | 0.0109 | −0.0112 | 0.0431 | 0.0048 | 0.0317 |
| −0.180 | 2.51×10¹⁶ | 0.0623 | 0.0237 | −0.0244 | 0.0933 | 0.0104 | 0.0687 |
| −0.160 | 5.43×10¹⁶ | 0.1350 | 0.0514 | −0.0528 | 0.2023 | 0.0224 | 0.1489 |
| −0.140 | 1.18×10¹⁷ | 0.2924 | 0.1113 | −0.1144 | 0.4381 | 0.0486 | 0.3225 |
| −0.120 | 2.55×10¹⁷ | 0.6328 | 0.2408 | −0.2475 | 0.9479 | 0.1052 | 0.6980 |
| −0.100 | 5.50×10¹⁷ | 1.3665 | 0.5198 | −0.5345 | 2.0469 | 0.2271 | 1.5074 |
| −0.080 | 1.18×10¹⁸ | 2.9380 | 1.1175 | −1.1489 | 4.4009 | 0.4884 | 3.2418 |
| −0.060 | 2.52×10¹⁸ | 6.2604 | 2.3799 | −2.4472 | 9.3772 | 1.0412 | 6.9114 |
| −0.040 | 5.28×10¹⁸ | 13.1009 | 4.9754 | −5.1169 | 19.6215 | 2.1810 | 14.4805 |
| −0.020 | 1.07×10¹⁹ | 26.5138 | 10.0479 | −10.3386 | 39.7001 | 4.4222 | 29.3812 |
| 0.000 | 2.05×10¹⁹ | 50.8053 | 19.1725 | −19.7524 | 76.0211 | 8.5020 | 56.6034 |
| +0.020 | 3.66×10¹⁹ | 90.3247 | 33.8221 | −34.9688 | 134.9370 | 15.2009 | 101.6740 |
| +0.040 | 6.00×10¹⁹ | 147.5360 | 54.5401 | −56.8893 | 219.6910 | 25.0623 | 168.9290 |
| +0.060 | 9.08×10¹⁹ | 222.1940 | 80.6046 | −85.6157 | 329.0890 | 38.3044 | 260.5830 |

Between those rows, the 1.0×10¹⁷ electrons per cm³ of a net doping of 10¹⁷ have this σ/τ, in the same unit:

```
    0.2485     0.0946    -0.0972
    0.0946     0.3723     0.0413
   -0.0972     0.0413     0.2741
```

Dividing by ne²/mₑ = 0.2818, also in that unit, gives 1/m in 1/mₑ:

```
    0.882     0.336    -0.345
    0.336     1.321     0.147
   -0.345     0.147     0.973
```

Its principal masses are 0.66 along (0.51, 0.85, −0.10), 0.81 along [−2 1 2] and 2.3 along [2 −1 1]. The conductivity mass of grains side by side is their harmonic mean, 0.945 mₑ. The Fermi level lies 0.144 eV from the edge, inside the gap, where one parabolic band of free electrons would hold 9.47×10¹⁶ per cm³. The density-of-states mass is therefore (1.00×10¹⁷/9.47×10¹⁶)^(2/3) = 1.04 mₑ.

With four different tenths of the k-points left out of the fit, though never the two at the edges, the conductivity mass is 0.9414, 0.9443, 0.9550 and 0.9540. Its largest change, 0.010 mₑ, is taken as the error from the sampling. BoltzTraP2's four fits and sums, for both carriers, took 12 s on 4 CPUs (AMD EPYC).

Hotter carriers reach further from the edge, where a band is no longer a parabola and other valleys begin:

| Carriers | T (K) | Lightest | Middle | Heaviest | Conductivity mass | Density-of-states mass |
| --- | --- | --- | --- | --- | --- | --- |
| holes | 300 | 9.66 | 21.5 | over 30 | 18.5 | 9.93 |
| holes | 600 | 18.1 | over 30 | over 30 | over 30 | 7.46 |
| holes | 900 | 27.0 | over 30 | over 30 | over 30 | 5.88 |
| electrons | 300 | 0.664 | 0.812 | 2.28 | 0.945 | 1.04 |
| electrons | 600 | 0.717 | 0.787 | 2.21 | 0.962 | 1.06 |
| electrons | 900 | 0.798 | 0.820 | 2.32 | 1.03 | 1.08 |

### The undoped crystal

A band holds carriers as N = 2(m kT/2πħ²)^(3/2) levels at its edge would, with m the density-of-states mass above. Heat then excites nᵢ = √(N_c N_v) exp(−E_g/2kT) of each kind. The gap is 2.065 + 1.786 = 3.851 eV, with the correction from the dielectric-dependent hybrid of r²SCAN, and is kept at its value for atoms at rest. Hybrids differ in how much exact exchange they mix in, and so in the gap. In the calculation of this polymorph's optics, HSE06 widens it by 2.810 − 2.049 = 0.761 eV. That would multiply nᵢ at 300 K by exp((1.786 − 0.761) eV/2kT), which is about 4.1×10⁸, and shows how uncertain nᵢ is.

| T (K) | N_c (per cm³) | N_v (per cm³) | E_g/2kT | nᵢ (per cm³) | Fermi level above the valence top (eV) |
| --- | --- | --- | --- | --- | --- |
| 300 | 2.65×10¹⁹ | 7.85×10²⁰ | 74.48 | 6.52×10⁻¹³ | 1.969 |
| 600 | 7.76×10¹⁹ | 1.45×10²¹ | 37.24 | 22500 | 2.001 |
| 900 | 1.47×10²⁰ | 1.86×10²¹ | 24.83 | 8.64×10⁹ | 2.024 |

### The Hall effect

With one kind of carrier alone, a Hall measurement gives n/r in place of the carriers' density n. With one time between collisions, the factor r is 1 for a single parabolic band, and departs from it where bands are warped or where light and heavy carriers conduct together. The sums were taken on a mesh of 63×63×55. For each carrier, S is the sum of v²(−∂f/∂E) along an axis, in 1/mₑ, and A is that of the slopes times the band's curvature in the plane of two axes, in 1/mₑ². For a field along axis 3, r₃ = A₁₂/(S₁S₂), and likewise for the others. None is given where the carriers would have to move along an axis with a mass over 3, since they would hop. A time that changes with energy would raise r. The fit and these sums took 7 s on 16 CPUs (AMD EPYC).

For electrons, axes 1, 2 and 3 lie along (0.51, 0.85, −0.10), [2 −1 −2] and [2 −1 1].

| T (K) | Per cm³ | S₁ | S₂ | S₃ | A₂₃ | A₁₃ | A₁₂ | r₁ | r₂ | r₃ |
| --- | --- | --- | --- | --- | --- | --- | --- | --- | --- | --- |
| 300 | 10¹⁷ | 1.506 | 1.231 | 0.4390 | 0.5392 | 0.6591 | 1.859 | 1.00 | 1.00 | 1.00 |
| 300 | 10¹⁹ | 1.501 | 1.230 | 0.4405 | 0.5406 | 0.6585 | 1.851 | 1.00 | 1.00 | 1.00 |
| 300 | 10²⁰ | 1.453 | 1.259 | 0.4627 | 0.5797 | 0.6677 | 1.843 | 1.00 | 0.99 | 1.01 |
| 600 | 10¹⁷ | 1.394 | 1.269 | 0.4543 | 0.5655 | 0.6077 | 1.795 | 0.98 | 0.96 | 1.01 |
| 600 | 10¹⁹ | 1.389 | 1.271 | 0.4549 | 0.5666 | 0.6054 | 1.792 | 0.98 | 0.96 | 1.02 |
| 600 | 10²⁰ | 1.343 | 1.286 | 0.4586 | 0.5735 | 0.5792 | 1.766 | 0.98 | 0.94 | 1.02 |
| 900 | 10¹⁷ | 1.244 | 1.225 | 0.4350 | 0.5169 | 0.4814 | 1.609 | 0.98 | 0.89 | 1.06 |
| 900 | 10¹⁹ | 1.239 | 1.224 | 0.4346 | 0.5158 | 0.4776 | 1.604 | 0.98 | 0.89 | 1.06 |
| 900 | 10²⁰ | 1.194 | 1.215 | 0.4298 | 0.5035 | 0.4407 | 1.552 | 0.97 | 0.86 | 1.07 |

### Limits

A mass's error bar is its largest change when a tenth of the k-points is left out of the fit. That covers the sampling alone, and not the functional or the model. Spin–orbit coupling is left out of S6, though heavy elements make up much of a band edge in the run that relaxed the cell, so that side's mass is uncertain. No Boltzmann mobility is given for holes. The holes' conductivity mass is over 3 electron masses, so they would go only about an atomic spacing between collisions, and band transport doesn't describe them. No Boltzmann mobility is given for electrons. It would need the static permittivity and the elastic constants of this cell from DFT. Whether the crystal can be doped is a question for its defects.

## Thermoelectric transport in Rb3Li2Tl2Ag2Sb9O27 (S6)

The bands are VASP's, in r²SCAN, with a Hubbard U where the polymorph has one.

The values are those of state S6, which stands for the polymorph. The bands, and any rates of scattering, are those of the calculation of the carriers.

### From the bands alone

The Seebeck coefficient S is the mean entropy that a carrier takes with it, over its charge. It depends on how the time between collisions changes with energy, and not on its size, so with few carriers, all of one kind, the bands nearly settle it. Rigid bands are filled to each doping. Two simple models show how much it hangs on the scattering: one time for all carriers, and a rate in proportion to the density of states, as sound waves give. σ/τ is the conductivity for each second of that one time. A mean S is tr(σS)/tr σ, in which each direction counts by its conductivity, so off-diagonal terms can put it outside the three entries shown. The second model's rate can turn the sign of S, which is that model's doing and no prediction. Where heat excites about as many carriers as the doping gives, electrons and holes cancel in S, which then hangs on the gap and on the ratio of their times.

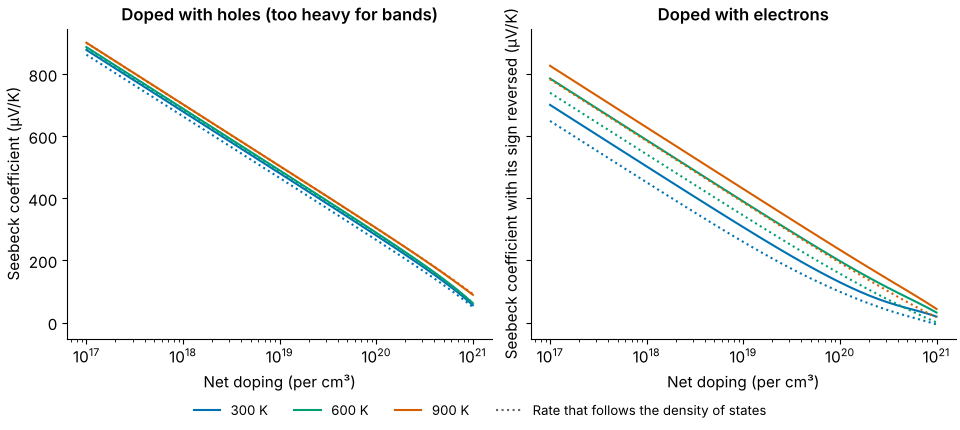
The Seebeck coefficient of Rb3Li2Tl2Ag2Sb9O27 (S6) from its bands alone, for grains side by side. Solid lines give every carrier the same time between collisions, and dotted ones a rate of scattering in proportion to the density of states. Where the carriers are too heavy for bands, the values are only formal.

With holes, which are too heavy for band transport, so that these are formal values, BoltzTraP2's sums give the following, with S in μV/K:

| T (K) | Net doping per cm³ | Fermi level into the band (eV) | S xx | S yy | S zz | Mean S | Mean S in the second model | σ/τ (S/(m s)) |
| --- | --- | --- | --- | --- | --- | --- | --- | --- |
| 300 | 10¹⁷ | −0.232 | +873 | +873 | +897 | +878 | +863 | 1.52×10¹⁴ |
| 300 | 3×10¹⁷ | −0.203 | +778 | +778 | +802 | +783 | +768 | 4.57×10¹⁴ |
| 300 | 10¹⁸ | −0.172 | +675 | +674 | +699 | +680 | +664 | 1.52×10¹⁵ |
| 300 | 3×10¹⁸ | −0.144 | +580 | +580 | +604 | +585 | +570 | 4.56×10¹⁵ |
| 300 | 10¹⁹ | −0.113 | +476 | +476 | +500 | +481 | +466 | 1.52×10¹⁶ |
| 300 | 3×10¹⁹ | −0.084 | +381 | +381 | +405 | +386 | +371 | 4.52×10¹⁶ |
| 300 | 10²⁰ | −0.052 | +275 | +275 | +300 | +281 | +266 | 1.47×10¹⁷ |
| 300 | 3×10²⁰ | −0.021 | +176 | +175 | +201 | +181 | +168 | 4.08×10¹⁷ |
| 300 | 10²¹ | +0.022 | +51 | +50 | +77 | +56 | +50 | 9.96×10¹⁷ |
| 600 | 10¹⁷ | −0.495 | +885 | +883 | +902 | +887 | +884 | 7.98×10¹³ |
| 600 | 3×10¹⁷ | −0.438 | +790 | +789 | +807 | +793 | +789 | 2.39×10¹⁴ |
| 600 | 10¹⁸ | −0.376 | +686 | +685 | +704 | +689 | +685 | 7.98×10¹⁴ |
| 600 | 3×10¹⁸ | −0.319 | +592 | +590 | +609 | +594 | +590 | 2.39×10¹⁵ |
| 600 | 10¹⁹ | −0.257 | +488 | +486 | +505 | +490 | +487 | 7.95×10¹⁵ |
| 600 | 3×10¹⁹ | −0.200 | +392 | +391 | +410 | +395 | +391 | 2.37×10¹⁶ |
| 600 | 10²⁰ | −0.136 | +287 | +286 | +305 | +289 | +286 | 7.71×10¹⁶ |
| 600 | 3×10²⁰ | −0.075 | +187 | +185 | +205 | +189 | +187 | 2.15×10¹⁷ |
| 600 | 10²¹ | +0.004 | +60 | +58 | +81 | +63 | +63 | 5.30×10¹⁷ |
| 900 | 10¹⁷ | −0.762 | +903 | +894 | +936 | +901 | +901 | 5.39×10¹³ |
| 900 | 3×10¹⁷ | −0.677 | +809 | +799 | +842 | +807 | +806 | 1.62×10¹⁴ |
| 900 | 10¹⁸ | −0.584 | +705 | +696 | +738 | +703 | +702 | 5.39×10¹⁴ |
| 900 | 3×10¹⁸ | −0.499 | +610 | +601 | +643 | +608 | +608 | 1.62×10¹⁵ |
| 900 | 10¹⁹ | −0.405 | +506 | +497 | +539 | +504 | +504 | 5.37×10¹⁵ |
| 900 | 3×10¹⁹ | −0.319 | +411 | +402 | +445 | +409 | +409 | 1.60×10¹⁶ |
| 900 | 10²⁰ | −0.224 | +307 | +297 | +340 | +304 | +304 | 5.22×10¹⁶ |
| 900 | 3×10²⁰ | −0.133 | +209 | +197 | +245 | +206 | +206 | 1.46×10¹⁷ |
| 900 | 10²¹ | −0.017 | +96 | +77 | +146 | +89 | +92 | 3.71×10¹⁷ |

With four different tenths of the k-points left out of the fit, the mean S at 300 K and 10¹⁹ holes per cm³ is +481.1, +481.2, +480.7 and +480.9.

With electrons, BoltzTraP2's sums give the following, with S in μV/K:

| T (K) | Net doping per cm³ | Fermi level into the band (eV) | S xx | S yy | S zz | Mean S | Mean S in the second model | σ/τ (S/(m s)) |
| --- | --- | --- | --- | --- | --- | --- | --- | --- |
| 300 | 10¹⁷ | −0.144 | −700 | −698 | −711 | −701 | −649 | 2.98×10¹⁵ |
| 300 | 3×10¹⁷ | −0.116 | −606 | −603 | −616 | −606 | −555 | 8.95×10¹⁵ |
| 300 | 10¹⁸ | −0.084 | −502 | −500 | −513 | −503 | −452 | 2.98×10¹⁶ |
| 300 | 3×10¹⁸ | −0.055 | −408 | −405 | −419 | −409 | −359 | 8.94×10¹⁶ |
| 300 | 10¹⁹ | −0.022 | −306 | −303 | −318 | −307 | −260 | 2.98×10¹⁷ |
| 300 | 3×10¹⁹ | +0.013 | −217 | −214 | −229 | −218 | −177 | 8.92×10¹⁷ |
| 300 | 10²⁰ | +0.065 | −128 | −124 | −141 | −130 | −99 | 2.98×10¹⁸ |
| 300 | 3×10²⁰ | +0.150 | −65 | −61 | −75 | −67 | −42 | 8.90×10¹⁸ |
| 300 | 10²¹ | +0.321 | −23 | −15 | −24 | −19 | +6 | 2.38×10¹⁹ |
| 600 | 10¹⁷ | −0.344 | −784 | −778 | −800 | −786 | −740 | 2.93×10¹⁵ |
| 600 | 3×10¹⁷ | −0.287 | −689 | −684 | −706 | −691 | −646 | 8.78×10¹⁵ |
| 600 | 10¹⁸ | −0.225 | −585 | −580 | −602 | −588 | −542 | 2.93×10¹⁶ |
| 600 | 3×10¹⁸ | −0.167 | −491 | −485 | −507 | −493 | −448 | 8.78×10¹⁶ |
| 600 | 10¹⁹ | −0.104 | −388 | −382 | −404 | −390 | −345 | 2.93×10¹⁷ |
| 600 | 3×10¹⁹ | −0.042 | −294 | −289 | −311 | −297 | −253 | 8.76×10¹⁷ |
| 600 | 10²⁰ | +0.036 | −196 | −190 | −211 | −198 | −157 | 2.90×10¹⁸ |
| 600 | 3×10²⁰ | +0.134 | −114 | −108 | −126 | −116 | −77 | 8.41×10¹⁸ |
| 600 | 10²¹ | +0.310 | −35 | −27 | −41 | −32 | 0 | 2.13×10¹⁹ |
| 900 | 10¹⁷ | −0.565 | −825 | −819 | −841 | −827 | −784 | 2.73×10¹⁵ |
| 900 | 3×10¹⁷ | −0.480 | −730 | −724 | −746 | −732 | −689 | 8.18×10¹⁵ |
| 900 | 10¹⁸ | −0.387 | −627 | −620 | −642 | −629 | −585 | 2.73×10¹⁶ |
| 900 | 3×10¹⁸ | −0.301 | −532 | −526 | −547 | −534 | −491 | 8.18×10¹⁶ |
| 900 | 10¹⁹ | −0.207 | −428 | −422 | −444 | −430 | −387 | 2.72×10¹⁷ |
| 900 | 3×10¹⁹ | −0.118 | −334 | −328 | −350 | −336 | −294 | 8.13×10¹⁷ |
| 900 | 10²⁰ | −0.012 | −233 | −226 | −247 | −234 | −193 | 2.67×10¹⁸ |
| 900 | 3×10²⁰ | +0.106 | −142 | −136 | −155 | −144 | −105 | 7.56×10¹⁸ |
| 900 | 10²¹ | +0.297 | −43 | −38 | −55 | −44 | −18 | 1.86×10¹⁹ |

With four different tenths of the k-points left out of the fit, the mean S at 300 K and 10¹⁹ electrons per cm³ is −307.7, −307.8, −309.7 and −308.8.

### Limits

The error bar on a Seebeck coefficient from the bands alone is its largest change when a tenth of the k-points is left out of the fit. That covers the sampling alone, and not the functional or the model. Spin–orbit coupling is left out of S6, though heavy elements make up much of a band edge in the run that relaxed the cell, so that side's mass is uncertain. No power factor is given for holes. The holes' conductivity mass is over 3 electron masses, so they would go only about an atomic spacing between collisions, and band transport doesn't describe them. No power factor is given for electrons. It would need the static permittivity and the elastic constants of this cell from DFT. The holes are so heavy that they may hop, and the Seebeck coefficient of a band then doesn't apply. The bands are taken as rigid, and as they are at 0 K. Whether the crystal can be doped so far, or survives these temperatures, isn't decided here.
